# Simulated properties of NaCr3Cl8O, polymorph F3

The nominal charges in NaCr3Cl8O are Na +1, Cr +3, Cl -1 and O -2. A structure search gave the polymorphs and their orderings their names. “The learned potential” is the interatomic potential of that search. Our DFT code, like VASP, is a plane-wave DFT code. r²SCAN+EpsX is a hybrid whose share of exact exchange is set by the crystal's calculated ε∞. These logs supplement a report on the compound, whose other calculations supply the inputs that aren't derived here.

S20, an ordered state of polymorph F3, as relaxed in r²SCAN+rVV10 with no U, in fractional coordinates:
P1; a 5.999, b 6.956, c 13.265, α 86.6, β 81.9, γ 80.9
Na 0.120 0.299 0.901
Na 0.462 0.619 0.230
Cr 0.453 0.070 0.089
Cr 0.121 0.763 0.762
Cr 0.556 0.874 0.887
Cr 0.236 0.521 0.536
Cr 0.889 0.189 0.219
Cr 0.791 0.390 0.419
Cl 0.095 0.579 0.379
Cl 0.021 0.097 0.374
Cl 0.815 0.590 0.812
Cl 0.255 0.685 0.921
Cl 0.413 0.955 0.729
Cl 0.870 0.039 0.823
Cl 0.691 0.777 0.042
Cl 0.351 0.479 0.700
Cl 0.026 0.818 0.597
Cl 0.544 0.682 0.469
Cl 0.932 0.352 0.585
Cl 0.144 0.903 0.146
Cl 0.747 0.268 0.059
Cl 0.477 0.235 0.486
Cl 0.202 0.354 0.144
Cl 0.583 0.011 0.256
O 0.399 0.088 0.954
O 0.735 0.406 0.285
Na has 5 or 6 Cl/O at 2.20–2.98 Å; Cr has 6 Cl/O at 1.84–2.48 Å.
By those neighbours, no two Na share an anion; the Cr polyhedra share edges with one another and form sheets. All the bonds between cations and anions together form a three-dimensional network.

F3-7, an ordering of polymorph F3, as relaxed in r²SCAN+rVV10 with no U, in fractional coordinates:
P1; a 8.902, b 9.002, c 13.955, α 96.8, β 100.9, γ 98.6
Na 0.319 0.635 0.949
Na 0.929 0.838 0.343
Na 0.827 0.058 0.845
Na 0.448 0.097 0.276
Cr 0.257 0.345 0.103
Cr 0.063 0.808 0.764
Cr 0.296 0.161 0.874
Cr 0.141 0.641 0.543
Cr 0.466 0.644 0.202
Cr 0.428 0.825 0.436
Cr 0.757 0.837 0.091
Cr 0.577 0.322 0.755
Cr 0.817 0.661 0.864
Cr 0.623 0.125 0.535
Cr 0.957 0.138 0.196
Cr 0.909 0.300 0.426
Cl 0.608 0.752 0.920
Cl 0.274 0.751 0.274
Cl 0.975 0.545 0.387
Cl 0.107 0.203 0.360
Cl 0.504 0.086 0.810
Cl 0.234 0.920 0.918
Cl 0.114 0.059 0.727
Cl 0.958 0.746 0.027
Cl 0.285 0.733 0.701
Cl 0.928 0.719 0.601
Cl 0.200 0.880 0.492
Cl 0.588 0.894 0.595
Cl 0.697 0.601 0.149
Cl 0.352 0.577 0.483
Cl 0.037 0.394 0.160
Cl 0.421 0.407 0.260
Cl 0.104 0.267 0.938
Cl 0.755 0.225 0.265
Cl 0.628 0.738 0.367
Cl 0.031 0.569 0.816
Cl 0.736 0.412 0.910
Cl 0.643 0.558 0.711
Cl 0.356 0.388 0.810
Cl 0.455 0.251 0.030
Cl 0.784 0.237 0.699
Cl 0.425 0.225 0.598
Cl 0.687 0.359 0.476
Cl 0.076 0.394 0.579
Cl 0.179 0.086 0.139
Cl 0.793 0.079 0.039
Cl 0.852 0.068 0.482
Cl 0.515 0.876 0.136
O 0.888 0.833 0.813
O 0.327 0.544 0.089
O 0.488 0.025 0.422
O 0.887 0.937 0.207
Na has 5 Cl/O at 2.19–2.92 Å; Cr has 6 Cl/O at 1.84–2.47 Å.
By those neighbours, no two Na share an anion; the Cr polyhedra share edges with one another and form sheets. All the bonds between cations and anions together form a three-dimensional network.

A calculation below may use another cell or other axes, or relax the structure again.

## Magnetism of NaCr3Cl8O, polymorph F3

These runs look for the magnetic ground state. They fix a Hubbard U, try several fillings of the open shells, and go on to compare spin orders where there are any to compare.

Starting structure, polymorph F3 (state S20), as r²SCAN+rVV10 relaxed it
atoms  volume (Å³ an atom)
26     20.801

Our DFT code, linear response in r²SCAN+U, polymorph F3, in a first state, with U in = Cr 4.0 eV, cell repeated 2×1×1
Crystal: 52 atoms, lattice volume = 1081.637 Å³
Cr (atom 20 and its equivalents): n₀ = 4.3485, χ₀ = -0.2736 eV⁻¹, χ = -0.1393 eV⁻¹, U = 3.523 eV
Cr (atom 21 and its equivalents): n₀ = 4.3890, χ₀ = -0.2892 eV⁻¹, χ = -0.1426 eV⁻¹, U = 3.553 eV
Cr (atom 22 and its equivalents): n₀ = 4.3394, χ₀ = -0.2746 eV⁻¹, χ = -0.1396 eV⁻¹, U = 3.523 eV
Cr (atom 23 and its equivalents): n₀ = 4.3804, χ₀ = -0.2892 eV⁻¹, χ = -0.1428 eV⁻¹, U = 3.547 eV
Cr (atom 24 and its equivalents): n₀ = 4.3386, χ₀ = -0.2752 eV⁻¹, χ = -0.1396 eV⁻¹, U = 3.530 eV
Cr (atom 25 and its equivalents): n₀ = 4.3411, χ₀ = -0.2729 eV⁻¹, χ = -0.1391 eV⁻¹, U = 3.521 eV

Our DFT code, linear response in r²SCAN+U, polymorph F3, in the lowest state of the search below, with U in = Cr 3.53 eV, cell repeated 2×1×1
Crystal: 52 atoms, lattice volume = 1081.637 Å³
Cr (atom 20 and its equivalents): n₀ = 4.3625, χ₀ = -0.2781 eV⁻¹, χ = -0.1406 eV⁻¹, U = 3.513 eV
Cr (atom 21 and its equivalents): n₀ = 4.4017, χ₀ = -0.2935 eV⁻¹, χ = -0.1440 eV⁻¹, U = 3.539 eV
Cr (atom 22 and its equivalents): n₀ = 4.3537, χ₀ = -0.2793 eV⁻¹, χ = -0.1409 eV⁻¹, U = 3.514 eV
Cr (atom 23 and its equivalents): n₀ = 4.3930, χ₀ = -0.2935 eV⁻¹, χ = -0.1441 eV⁻¹, U = 3.533 eV
Cr (atom 24 and its equivalents): n₀ = 4.3528, χ₀ = -0.2798 eV⁻¹, χ = -0.1409 eV⁻¹, U = 3.521 eV
Cr (atom 25 and its equivalents): n₀ = 4.3552, χ₀ = -0.2774 eV⁻¹, χ = -0.1405 eV⁻¹, U = 3.513 eV

U by element, polymorph F3. The U used comes from the state before the last search, as the mean over that element's sites, and the last column is how far it moves when recalculated in that search's lowest state
element  U used (eV)  from             change (eV)
Cr       3.53         linear response  -0.01

Occupation-matrix control in r²SCAN+U, polymorph F3, Cr with 3 electrons: 12 of 12 starts converged, and the lowest 10 end within 1 meV an ion of each other
above lowest (eV an ion)  gap (eV)  moments (μB)
0.0000                    1.48      Cr |m| 2.38 to 2.82

Our DFT code, U-ramping in r²SCAN+U, polymorph F3 (some columns)
ramp step   1: up U = 0.0000 eV  F+E_penalty+E_count = -41784.78483359 eV  (n_scf = 21, accepted)
ramp step   2: up U = 0.2500 eV  F+E_penalty+E_count = -41783.91763978 eV  (n_scf = 12, accepted)
ramp step   3: up U = 0.5000 eV  F+E_penalty+E_count = -41783.05604946 eV  (n_scf = 12, accepted)
ramp step   4: up U = 1.0000 eV  F+E_penalty+E_count = -41781.34938624 eV  (n_scf = 12, accepted)
ramp step   5: up U = 1.5000 eV  F+E_penalty+E_count = -41779.66435228 eV  (n_scf = 12, accepted)
ramp step   6: up U = 2.2500 eV  F+E_penalty+E_count = -41777.17657303 eV  (n_scf = 14, accepted)
ramp step   7: up U = 3.0000 eV  F+E_penalty+E_count = -41774.73577085 eV  (n_scf = 15, accepted)
ramp step   8: up U = 3.5300 eV  F+E_penalty+E_count = -41773.03896573 eV  (n_scf = 14, accepted)

The routes to the ground state at that U, polymorph F3. Each is named for its start, which the run is free to leave. The fillings tried have the nominal charge's count of electrons, or one within an electron of it. Where none of them beat the state that the search began with, an element's lowest filling is that state's
route                          E (eV)        gap (eV)  moments (μB)
lowest of all                  -41773.03897  1.483     Cr +2.41,+2.82,+2.38,+2.82,+2.39,+2.40
each element's lowest filling  -41773.03896  1.482     Cr +2.41,+2.82,+2.38,+2.82,+2.39,+2.40
Our code's search              -41773.03897  1.483     Cr +2.41,+2.82,+2.38,+2.82,+2.39,+2.40
U-ramping                      -41773.03897  1.483     Cr +2.41,+2.82,+2.38,+2.82,+2.39,+2.40

Unlike fillings after relaxation of the cell and atoms in r²SCAN+U+D4, polymorph F3. The spin orders are calculated on filling 1
state      atoms  volume (Å³ an atom)  space group  E (eV)        gap (eV)  moments (μB)
filling 1  26     21.442               P1           -41775.46065  1.424     Cr +2.44,+2.86,+2.42,+2.86,+2.42,+2.44
filling 2  26     21.282               P1           -41769.42352  1.844     Cr +0.83,+2.85,+0.78,+0.97,+0.78,+0.83

The same in HSE06+D4, polymorph F3
state      E (eV)        gap (eV)  moments (μB)
filling 1  -41689.40719  2.615     Cr +2.39,+2.78,+2.37,+2.78,+2.37,+2.39
filling 2  -41684.21505  2.68      Cr +0.81,+2.77,+0.76,+0.93,+0.78,+0.81

The primitive cell to which the supercells and wavevectors below refer, and its spins, polymorph F3
a =   6.0611   0.0144  -0.0099  (Å; length 6.061)
b =   1.1211   6.9356   0.0143  (Å; length 7.026)
c =   1.8829   0.4818  13.2653  (Å; length 13.407)
element  fractional position   moment (μB)
Cr       0.4534 0.0703 0.0887  +2.44
Cr       0.1209 0.7642 0.7613  +2.86
Cr       0.5560 0.8738 0.8866  +2.42
Cr       0.2360 0.5223 0.5350  +2.86
Cr       0.8895 0.1889 0.2185  +2.42
Cr       0.7915 0.3905 0.4187  +2.44

Collinear spin orders in r²SCAN+U, polymorph F3: the lowest 14 of 52, each against parallel spins in its own supercell (rows of the matrix on the primitive cell)
supercell    spins         above parallel (meV a primitive cell)  gap (eV)
100/011/002  uuuuuudddddd  0.694                                  1.50
101/011/002  uuuuuudddddd  34.727                                 1.53
100/010/001  uuuddd        35.046                                 1.48
101/011/002  uuuudddddduu  36.790                                 1.53
101/011/002  ududddduduuu  36.903                                 1.53
101/011/002  ududuudududd  39.174                                 1.53
100/010/001  uuuduu        40.528                                 1.47
100/011/002  ududddduduuu  43.507                                 1.51
100/010/001  ududdd        43.668                                 1.46
100/011/002  uuuudddddduu  46.008                                 1.52
100/010/001  uuuudd        46.628                                 1.47
100/011/002  udduuuduuddd  47.549                                 1.52
100/010/001  uddddd        49.768                                 1.46
100/011/002  ududuudududd  50.061                                 1.50

The order that is called the lowest from here on, polymorph F3
uuuuuu in 100/010/001

Heisenberg fit, E = −Σ J s·s′ over pairs of unit spins within 7.0 Å, polymorph F3: 52 orders, rms energy 79.319 meV, rms miss of an order that is left out 1.049 meV
pair   distance (Å)  pairs a cell  J (meV)  error (meV)
Cr–Cr  3.05–3.06     2             14.895   0.077
Cr–Cr  3.50–3.51     2             6.923    0.086
Cr–Cr  3.52–3.52     1             5.880    0.119
Cr–Cr  3.56–3.58     2             4.768    0.081
Cr–Cr  3.59–3.61     2             4.309    0.068
Cr–Cr  5.72–5.72     1             0.521    0.137
Cr–Cr  5.74–5.76     2             0.649    0.081
Cr–Cr  5.80–5.80     1             0.685    0.123
Cr–Cr  5.82–5.84     3             0.292    0.055
Cr–Cr  5.86–5.86     1             0.275    0.131
Cr–Cr  6.06–6.06     7             0.185    0.021
Cr–Cr  6.11–6.13     2             0.190    0.084
Cr–Cr  6.14–6.15     2             0.212    0.082
Cr–Cr  6.16–6.16     1             -0.051   0.121
Cr–Cr  6.20–6.20     1             -0.130   0.121
Cr–Cr  6.42–6.42     1             -0.042   0.125
Cr–Cr  6.45–6.46     2             -0.015   0.075
Cr–Cr  6.56–6.56     1             0.029    0.112
Cr–Cr  6.59–6.60     2             -0.032   0.075
Cr–Cr  6.62–6.62     3             0.078    0.068
Cr–Cr  6.77–6.78     2             -0.015   0.123
Cr–Cr  6.79–6.81     3             -0.185   0.101
Cr–Cr  6.85–6.85     1             -0.024   0.105
Cr–Cr  7.00–7.00     2             -0.065   0.059

Our DFT code, HSE06, polymorph F3, the lowest order, run in supercell 100/011/002
Crystal: 52 atoms, lattice volume = 1115.008 Å³
Magnetization: 36.0000 μB (244.0000 up, 208.0000 down)
Absolute magnetization: 39.9039 μB (∫|ρ↑−ρ↓|, with the PAW one-centre terms)
E sigma→0 (E₀):  -83368.411372 eV

Our DFT code, HSE06, polymorph F3, a rival (uuuuuudddddd in 100/011/002), run in supercell 100/011/002
Crystal: 52 atoms, lattice volume = 1115.008 Å³
Magnetization: 0.0000 μB (226.0000 up, 226.0000 down)
Absolute magnetization: 39.8913 μB (∫|ρ↑−ρ↓|, with the PAW one-centre terms)
E sigma→0 (E₀):  -83368.411998 eV

That rival above the lowest order, polymorph F3. It is the closest among the orders that fit one supercell with the lowest, kept their moments before the hybrid and differ from it in the fitted pairs' alignments. The hybrid's difference is rounded to a hundredth of a meV
functional  meV a primitive cell
r²SCAN+U    0.694
HSE06       -0.310

Classical Monte Carlo on the fitted couplings, without anisotropy, polymorph F3. The order parameter m is the root of the spins' share in their strongest wavevector, and the other columns are the largest cell's. χ is from the net moment's mean square with nothing subtracted, so in a cell with a net moment it grows with the cell
T (K)  m, 288 spins  m, 1152 spins  m, 4320 spins  C (k_B a spin)  χ (μB/T a spin)  net moment / saturation  wavevector
11.2   0.891         0.881          0.873          1.20            435              0.873                    0 0 0
14.8   0.854         0.834          0.828          0.92            295              0.828                    0 0 0
19.7   0.802         0.777          0.763          1.16            189              0.763                    0 0 0
24.4   0.743         0.714          0.693          1.30            126              0.693                    0 0 0
32.3   0.618         0.568          0.531          1.27            55.8             0.530                    0 0 0
42.9   0.399         0.270          0.162          1.46            1.82             0.103                    0 0.2 0.833
53.1   0.311         0.187          0.112          1.05            0.309            0.047                    0 0.1 0.833
70.4   0.276         0.156          0.087          0.68            0.111            0.032                    0 0.1 0.833
87.1   0.266         0.144          0.080          0.51            0.0624           0.027                    0.083 0.1 0

Peaks in that Monte Carlo, polymorph F3
spins  peak of m's variance (K)  maximum of smoothed C (K)  its height (k_B a spin)
288    39.41                     40                         1.70
1152   36.98                     37.3                       1.57
4320   36.01                     37.3                       1.45
peak of m's variance for 8 sets of couplings drawn from the fit's errors, each cooled through half as many temperatures, 288 spins (K): 38.77, 38.38, 39.12, 38.11, 26.46, 38.59, 39.15, 30.66
their standard deviation (K): 4.83
m at the lowest temperature (2 K), from the smallest cell to the largest: 0.982, 0.979, 0.978
the largest cell's strongest wavevector at the 44 temperatures below the peak: 0 0 0 at 44
its highest m there: 0.978

The lowest order after its own relaxation in r²SCAN+U+D4, polymorph F3
state         atoms  volume (Å³ an atom)  space group  E (eV)        gap (eV)  moments (μB)
lowest order  26     21.442               P1           -41775.46065  1.424     Cr +2.44,+2.86,+2.42,+2.86,+2.42,+2.44



Our DFT code, the lowest of the runs with spin–orbit coupling, polymorph F3. Fully relativistic potentials give this energy a zero of its own.
r²SCAN+U gives a shell that isn't half full too little orbital moment, in an f shell by several times, so its orbital and total moments here are unreliable
Magnetization: |M| = 17.9952 μB,  M = (-9.4081, +13.2893, -7.6623) μB
E sigma→0 (E₀):  -41761.302085 eV
--- Hubbard shell moments (per corrected site; Tr N in electrons; μ in μ_B) ---
  shell 0 (Cr): Tr N=4.3416  μ_S=(-1.5757, +2.2258, -1.2831)  μ_L=(+0.0127, -0.0170, +0.0102)  μ=(-1.5630, +2.2088, -1.2729)
  shell 1 (Cr): Tr N=4.3792  μ_S=(-1.6286, +2.3006, -1.3265)  μ_L=(+0.0097, -0.0133, +0.0081)  μ=(-1.6189, +2.2872, -1.3184)
  shell 2 (Cr): Tr N=4.3314  μ_S=(-1.5709, +2.2189, -1.2796)  μ_L=(+0.0139, -0.0181, +0.0107)  μ=(-1.5571, +2.2007, -1.2689)
  shell 3 (Cr): Tr N=4.3705  μ_S=(-1.6289, +2.3010, -1.3267)  μ_L=(+0.0096, -0.0137, +0.0072)  μ=(-1.6193, +2.2873, -1.3195)
  shell 4 (Cr): Tr N=4.3310  μ_S=(-1.5740, +2.2232, -1.2821)  μ_L=(+0.0136, -0.0178, +0.0105)  μ=(-1.5604, +2.2054, -1.2716)
  (the other shells' lines are left out)

Our DFT code, high-frequency dielectric tensor by linear response in HSE06, polymorph F3, and the hybrid's share of exact exchange
  3.588    0.031   -0.037
  0.031    3.108    0.368
 -0.037    0.368    3.573
3 / trace = 3 / 10.269 = 0.292
Our DFT code warned that the k-mesh looks too coarse for this response.

On the structure relaxed in r2SCAN+EpsX+D4, polymorph F3 (26 atoms, P1, 20.888 Å³ an atom). The gaps are between the points of a coarse k-mesh, and so are upper limits
method and order              E (eV)        gap (eV)  net moment (μB)  moments (μB)
r2SCAN+EpsX+D4, lowest order  -41773.99467  4.51      18.0             Cr +2.37,+2.76,+2.35,+2.76,+2.35,+2.37
HSE06+D4, lowest order        -41689.55473  2.705     18.0             Cr +2.34,+2.74,+2.32,+2.74,+2.32,+2.34

The lowest order's own cell after that relaxation, and its moments over 0.3 μB, polymorph F3
a =   6.0002   0.0224  -0.0137  (Å; length 6.000)
b =   1.1190   6.8881  -0.0047  (Å; length 6.978)
c =   1.8563   0.4462  13.1441  (Å; length 13.282)
element  fractional position   moment (μB)
Cr       0.4528 0.0701 0.0884  +2.37
Cr       0.1214 0.7639 0.7611  +2.76
Cr       0.5559 0.8752 0.8864  +2.35
Cr       0.2362 0.5222 0.5349  +2.76
Cr       0.8887 0.1898 0.2189  +2.35
Cr       0.7915 0.3910 0.4182  +2.37

### Limits

An order is the lowest only among the collinear ones that were tried, and on the one state of the open shells that they started from. Any temperature is for classical spins with fitted couplings. For an open f shell that isn't half filled, those leave out the shell's large anisotropy, and the temperature is no prediction.

## Thermal expansion and heat capacity of polymorph F3

The phonons here are calculated in the learned interatomic potential that was used for the structure search.

A harmonic crystal doesn't expand. A real one does because its frequencies change with strain, so that straining it can lower the phonons' free energy at the cost of some elastic energy. Two routes are taken. The first expands to first order about the static structure, which gives every direction. The second finds the least of the free energy over several volumes, which also gives the bulk modulus against temperature, but it keeps the static shape of the cell at each volume. Neither includes the change of frequency that the phonons' own amplitudes bring.

Polymorph F3 is an ensemble of orderings. The values are for ordering S20 (P1, 26 atoms) and ordering F3-7 (P1, 52 atoms), which stand for 74% and 25% of its weight at 300 K, each for itself and for any uncalculated orderings that are assigned to it. Its values are their averages with those weights, scaled to add up to one, at every temperature, and a spread is their weighted standard deviation. Each is a periodic ordering, so disorder within a crystal isn't included.

### Ordering S20

The ordering (P1, 26 atoms) was taken from DFT and relaxed again in the learned potential, since phonons need a structure at rest in the forces that are used. Its volume went from 20.801 to 20.781 Å³ per atom, a change of −0.1%, and the furthest that an atom moved within the cell was 0.027 Å. The conventional cell is then a = 5.986, b = 6.951 and c = 13.289 Å, with α = 86.9°, β = 81.9° and γ = 80.9°.

The force constants come from moving each of the 26 atoms of the primitive cell by ±0.02 Å along three axes, in a supercell of 260 atoms whose shortest repeat is 18.7 Å. On a mesh of 12×10×6 wave vectors, which avoids Γ, the frequencies reach 19.66 THz and average 6.92 THz. The lowest is 0.16 THz, so none is imaginary.

The mesh's modes are spread as follows, per atom of the crystal. Each mode is divided among the elements by their shares of its kinetic energy.

| Frequency (THz) | All | O | Na | Cl | Cr |
| --- | --- | --- | --- | --- | --- |
| 0.00 to 0.66 | 0.0083 | 0.0003 | 0.0004 | 0.0050 | 0.0027 |
| 0.66 to 1.31 | 0.0412 | 0.0013 | 0.0020 | 0.0252 | 0.0128 |
| 1.31 to 1.97 | 0.1286 | 0.0033 | 0.0137 | 0.0779 | 0.0337 |
| 1.97 to 2.62 | 0.1663 | 0.0029 | 0.0558 | 0.0774 | 0.0302 |
| 2.62 to 3.28 | 0.1458 | 0.0023 | 0.0287 | 0.0887 | 0.0261 |
| 3.28 to 3.93 | 0.2281 | 0.0035 | 0.0301 | 0.1691 | 0.0255 |
| 3.93 to 4.59 | 0.2691 | 0.0045 | 0.0223 | 0.2058 | 0.0365 |
| 4.59 to 5.24 | 0.1767 | 0.0057 | 0.0115 | 0.1269 | 0.0326 |
| 5.24 to 5.90 | 0.1615 | 0.0036 | 0.0078 | 0.1082 | 0.0420 |
| 5.90 to 6.55 | 0.1353 | 0.0033 | 0.0236 | 0.0706 | 0.0378 |
| 6.55 to 7.21 | 0.1543 | 0.0037 | 0.0142 | 0.1226 | 0.0138 |
| 7.21 to 7.86 | 0.3011 | 0.0190 | 0.0068 | 0.2546 | 0.0208 |
| 7.86 to 8.52 | 0.2374 | 0.0316 | 0.0054 | 0.1842 | 0.0161 |
| 8.52 to 9.17 | 0.1656 | 0.0034 | 0.0004 | 0.1174 | 0.0445 |
| 9.17 to 9.83 | 0.1567 | 0.0057 | 0.0041 | 0.0726 | 0.0744 |
| 9.83 to 10.48 | 0.1245 | 0.0054 | 0.0023 | 0.0499 | 0.0669 |
| 10.48 to 11.14 | 0.1388 | 0.0039 | 0.0007 | 0.0524 | 0.0817 |
| 11.14 to 11.80 | 0.1032 | 0.0027 | 0.0004 | 0.0355 | 0.0646 |
| 11.80 to 12.45 | 0.0035 | 0.0001 | 0.0000 | 0.0013 | 0.0021 |
| 17.69 to 18.35 | 0.0769 | 0.0605 | 0.0005 | 0.0003 | 0.0155 |
| 19.00 to 19.66 | 0.0769 | 0.0642 | 0.0001 | 0.0006 | 0.0120 |

#### Heat capacity and entropy

With x = hν/kT, a mode adds k·x²eˣ/(eˣ − 1)² to the heat capacity, k[x/(eˣ − 1) − ln(1 − e⁻ˣ)] to the entropy, and hν/2 + kT ln(1 − e⁻ˣ) to the free energy. These are averaged over the mesh, and given per atom. The mean square frequency is 63.12 THz², which corresponds to a Debye temperature of (h/k)·√(5⟨ν²⟩/3) = 492 K.

| T (K) | Free energy (meV) | Energy (meV) | Entropy (k) | Cv (k) | Cv (J/(g K)) |
| --- | --- | --- | --- | --- | --- |
| 0 | 42.92 | 42.92 | 0.0000 | 0.0000 | 0.0000 |
| 30 | 42.84 | 43.12 | 0.1075 | 0.2487 | 0.0562 |
| 40 | 42.71 | 43.41 | 0.2026 | 0.4244 | 0.0959 |
| 50 | 42.48 | 43.85 | 0.3174 | 0.6124 | 0.1383 |
| 75 | 41.45 | 45.68 | 0.6548 | 1.0776 | 0.2434 |
| 100 | 39.64 | 48.45 | 1.0218 | 1.4787 | 0.3340 |
| 125 | 37.05 | 51.99 | 1.3871 | 1.7932 | 0.4050 |
| 150 | 33.68 | 56.12 | 1.7362 | 2.0316 | 0.4588 |
| 200 | 24.80 | 65.62 | 2.3682 | 2.3492 | 0.5306 |
| 250 | 13.39 | 76.18 | 2.9145 | 2.5393 | 0.5735 |
| 300 | −0.21 | 87.40 | 3.3889 | 2.6595 | 0.6007 |
| 350 | −15.73 | 99.04 | 3.8053 | 2.7394 | 0.6187 |
| 400 | −32.93 | 110.97 | 4.1749 | 2.7948 | 0.6312 |
| 450 | −51.65 | 123.10 | 4.5065 | 2.8346 | 0.6402 |
| 500 | −71.72 | 135.38 | 4.8067 | 2.8640 | 0.6469 |
| 600 | −115.47 | 160.25 | 5.3327 | 2.9037 | 0.6558 |
| 700 | −163.41 | 185.39 | 5.7823 | 2.9284 | 0.6614 |
| 800 | −214.97 | 210.70 | 6.1745 | 2.9447 | 0.6651 |
| 900 | −269.70 | 236.12 | 6.5220 | 2.9561 | 0.6676 |
| 1000 | −327.27 | 261.63 | 6.8339 | 2.9643 | 0.6695 |

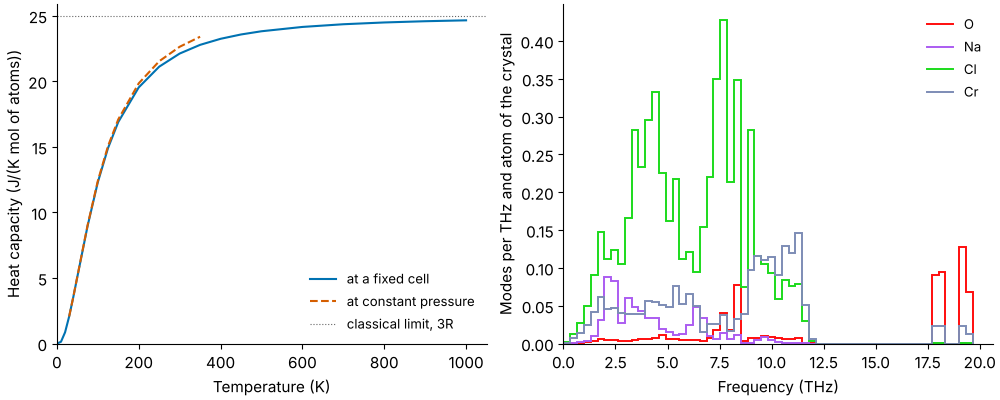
The lattice's heat capacity in ordering S20 (left), and the density of the phonons from which it comes, divided among the elements by their shares of each mode's kinetic energy (right). The curve at constant pressure ends before the strain from warming passes 1.7% in the mean or 3% in one direction.

#### Stiffness

The cell was strained by ±0.6% in each of the six Voigt directions, with shears as engineering strains, and its atoms were relaxed each time. x, y and z are the Cartesian axes in which the conventional cell's unit vectors are a = (1.000, 0.000, 0.000), b = (0.157, 0.988, 0.000), c = (0.141, 0.033, 0.989). Stresses are in GPa, and positive in tension.

| Strain | xx | yy | zz | yz | xz | xy | Energy (meV/atom) | Largest shift (Å) |
| --- | --- | --- | --- | --- | --- | --- | --- | --- |
| +xx | 0.438 | 0.074 | 0.113 | 0.036 | 0.006 | −0.006 | 0.174 | 0.012 |
| −xx | −0.458 | −0.078 | −0.120 | −0.038 | −0.005 | 0.005 | 0.177 | 0.012 |
| +yy | 0.073 | 0.195 | 0.133 | 0.020 | 0.003 | −0.007 | 0.080 | 0.013 |
| −yy | −0.081 | −0.213 | −0.138 | −0.020 | −0.002 | 0.006 | 0.082 | 0.013 |
| +zz | 0.112 | 0.131 | 0.353 | 0.113 | −0.003 | −0.002 | 0.141 | 0.015 |
| −zz | −0.121 | −0.139 | −0.370 | −0.115 | 0.005 | 0.001 | 0.143 | 0.016 |
| +yz | 0.035 | 0.019 | 0.111 | 0.115 | 0.001 | 0.006 | 0.047 | 0.008 |
| −yz | −0.039 | −0.020 | −0.117 | −0.115 | −0.001 | −0.006 | 0.045 | 0.008 |
| +xz | 0.001 | 0.003 | −0.006 | 0.000 | 0.122 | 0.065 | 0.050 | 0.010 |
| −xz | −0.006 | −0.003 | 0.003 | −0.002 | −0.121 | −0.065 | 0.047 | 0.010 |
| +xy | −0.009 | −0.007 | −0.003 | 0.006 | 0.065 | 0.054 | 0.024 | 0.010 |
| −xy | 0.005 | 0.006 | 0.001 | −0.006 | −0.065 | −0.054 | 0.024 | 0.009 |

Each column of the stiffness is the difference between two such stresses over 0.012. So C₁₁ = (0.438 − (−0.458))/0.012 = 74.6 GPa. Making the matrix symmetric and giving it the relaxed structure's symmetry changes no entry by more than 0.2 GPa.

| C (GPa) | xx | yy | zz | yz | xz | xy |
| --- | --- | --- | --- | --- | --- | --- |
| xx | 74.6 | 12.7 | 19.5 | 6.1 | 0.7 | −1.0 |
| yy | 12.7 | 34.0 | 22.6 | 3.3 | 0.5 | −1.1 |
| zz | 19.5 | 22.6 | 60.2 | 19.0 | −0.7 | −0.3 |
| yz | 6.1 | 3.3 | 19.0 | 19.2 | 0.2 | 1.0 |
| xz | 0.7 | 0.5 | −0.7 | 0.2 | 20.3 | 10.8 |
| xy | −1.0 | −1.1 | −0.3 | 1.0 | 10.8 | 8.9 |

Its least eigenvalue is 2.3 GPa, so it resists every strain. Its inverse is the compliance S, and one over the sum of S's upper left nine entries is the static bulk modulus under even pressure, 24.2 GPa.

#### Grüneisen parameters

The force constants were calculated again in each of the twelve strained cells. A mode with eigenvector e and angular frequency ω then has γᵢ = −⟨e|∂D/∂εᵢ|e⟩/(2ω²) = −∂ln ω/∂εᵢ, where D is the dynamical matrix, and its volume parameter is the mean of γ along x, y and z. The optical modes at Γ are these. Modes within 0.005 THz share their mean. No separate long-range electric term is added to the phonons, so the splitting of longitudinal from transverse optical modes is missing at Γ and rough near it.

| Mode | THz | Mostly | γ xx | γ yy | γ zz | γ volume |
| --- | --- | --- | --- | --- | --- | --- |
| 4 | 1.39 | Cl 67% | 2.64 | 1.27 | 1.81 | 1.91 |
| 5 | 1.55 | Cl 63% | 1.07 | 1.40 | 2.63 | 1.70 |
| 6 | 1.60 | Cl 59% | 2.00 | −0.45 | 0.54 | 0.70 |
| 7 | 1.70 | Cl 58% | 2.16 | 0.19 | 1.28 | 1.21 |
| 8 | 2.28 | Na 76% | 4.26 | 5.84 | 0.16 | 3.42 |
| 9 | 2.43 | Na 61% | 1.30 | 1.17 | 1.82 | 1.43 |
| 10 | 2.83 | Cl 59% | 1.00 | 0.96 | 1.52 | 1.16 |
| 11 | 3.00 | Cl 67% | 1.15 | 1.18 | 1.47 | 1.27 |
| 12 | 3.16 | Cl 63% | 1.90 | 0.80 | 1.66 | 1.45 |
| 13 | 3.33 | Cl 80% | 0.93 | 1.14 | 1.49 | 1.19 |
| 14 | 3.40 | Cl 83% | 1.11 | 0.66 | 1.23 | 1.00 |
| 15 | 3.49 | Cl 83% | 1.10 | 1.10 | 0.80 | 1.00 |
| 16 | 3.59 | Cl 70% | 1.16 | 1.05 | 1.53 | 1.24 |
| 17 | 3.63 | Cl 78% | 1.07 | 1.11 | 0.96 | 1.05 |
| 18 | 3.65 | Cl 70% | 1.06 | 1.10 | 1.52 | 1.22 |
| 19 | 3.91 | Cl 58% | 1.97 | 1.19 | 1.66 | 1.61 |
| 20 | 3.97 | Cl 66% | 0.86 | 0.80 | 0.93 | 0.86 |
| 21 | 4.05 | Cl 61% | 1.27 | 0.89 | 0.69 | 0.95 |
| 22 | 4.19 | Cl 82% | 1.76 | 0.75 | 1.13 | 1.21 |
| 23 | 4.35 | Cl 86% | 1.88 | 0.86 | 0.40 | 1.05 |
| 24 | 4.43 | Cl 73% | 1.58 | 0.88 | 1.11 | 1.19 |
| 25 | 4.56 | Cl 77% | 0.97 | 1.03 | 0.77 | 0.92 |
| 26 | 4.65 | Cl 74% | 1.29 | 0.71 | 0.42 | 0.81 |
| 27 | 4.89 | Cl 86% | 1.63 | 0.84 | 1.18 | 1.21 |
| 28 | 5.02 | Cl 89% | 1.31 | 0.90 | 0.51 | 0.90 |
| 29 | 5.15 | Cl 62% | 0.64 | 0.49 | 0.62 | 0.58 |
| 30 | 5.24 | Cl 76% | 0.96 | 0.68 | 0.93 | 0.85 |
| 31 | 5.37 | Cl 60% | 0.72 | 0.40 | 0.49 | 0.54 |
| 32 | 5.46 | Cl 67% | 0.37 | 0.50 | 0.86 | 0.57 |
| 33 | 5.52 | Cl 69% | 0.47 | 0.47 | 0.03 | 0.32 |
| 34 | 5.64 | Cl 50% | 1.19 | 0.79 | 1.00 | 0.99 |
| 35 | 5.90 | Cl 68% | 0.61 | 0.54 | 0.49 | 0.54 |
| 36 | 6.05 | Cl 52% | 0.89 | 0.55 | 0.61 | 0.68 |
| 37 | 6.26 | Cl 51% | 0.14 | 0.40 | 0.19 | 0.24 |
| 38 | 6.34 | Cl 46% | 0.45 | 0.93 | 0.63 | 0.67 |
| 39 | 6.76 | Cl 62% | 1.25 | 1.42 | 1.30 | 1.32 |
| 40 | 6.86 | Cl 89% | 1.40 | 0.83 | 1.31 | 1.18 |
| 41 | 7.04 | Cl 81% | 0.79 | 0.70 | 1.32 | 0.94 |
| 42 | 7.06 | Cl 90% | 1.14 | 0.63 | 1.13 | 0.97 |
| 43 | 7.24 | Cl 76% | 0.93 | 0.54 | 1.10 | 0.86 |
| 44 | 7.33 | Cl 91% | 0.70 | 0.57 | 1.00 | 0.76 |
| 45 | 7.38 | Cl 91% | 0.71 | 0.59 | 1.01 | 0.77 |
| 46 | 7.45 | Cl 88% | 0.77 | 0.60 | 1.06 | 0.81 |
| 47 | 7.55 | Cl 89% | 0.74 | 0.57 | 1.00 | 0.77 |
| 48 | 7.56 | Cl 76% | 0.54 | 0.41 | 0.79 | 0.58 |
| 49 | 7.70 | Cl 84% | 0.96 | 0.28 | 0.55 | 0.60 |
| 50 | 7.82 | Cl 91% | 1.13 | 0.42 | 0.80 | 0.78 |
| 51 | 7.96 | Cl 81% | 1.00 | 0.56 | 0.87 | 0.81 |
| 52 | 8.13 | Cl 80% | 1.25 | 0.56 | 0.63 | 0.81 |
| 53 | 8.26 | Cl 80% | 0.87 | 0.61 | 0.59 | 0.69 |
| 54 | 8.35 | Cl 87% | 0.95 | 0.42 | 0.66 | 0.68 |
| 55 | 8.41 | Cl 49% | 0.65 | 0.49 | 0.54 | 0.56 |
| 56 | 8.47 | Cl 57% | 0.91 | 0.65 | 0.68 | 0.75 |
| 57 | 8.79 | Cl 54% | 1.46 | 0.47 | 0.82 | 0.92 |
| 58 | 8.94 | Cl 83% | 0.70 | 0.39 | 0.57 | 0.55 |
| 59 | 8.98 | Cl 92% | 0.68 | 0.39 | 0.58 | 0.55 |
| 60 | 9.06 | Cl 68% | 0.92 | 0.36 | 0.68 | 0.65 |
| 61 | 9.14 | Cr 48% | 1.43 | 0.37 | 0.50 | 0.77 |
| 62 | 9.25 | Cl 50% | 0.72 | 0.37 | 0.71 | 0.60 |
| 63 | 9.31 | Cl 52% | 0.74 | 0.40 | 0.63 | 0.59 |
| 64 | 9.52 | Cl 54% | 0.87 | 0.42 | 0.58 | 0.62 |
| 65 | 9.84 | Cr 49% | 0.82 | 0.52 | 0.68 | 0.67 |
| 66 | 10.06 | Cr 52% | 0.66 | 0.45 | 0.82 | 0.64 |
| 67 | 10.19 | Cr 59% | 0.81 | 0.47 | 0.51 | 0.60 |
| 68 | 10.33 | Cr 56% | 0.83 | 0.35 | 0.65 | 0.61 |
| 69 | 10.66 | Cr 60% | 0.80 | 0.27 | 0.46 | 0.51 |
| 70 | 10.84 | Cr 58% | 0.71 | 0.27 | 0.47 | 0.48 |
| 71 | 10.89 | Cr 59% | 0.52 | 0.40 | 0.70 | 0.54 |
| 72 | 11.14 | Cr 64% | 0.47 | 0.37 | 0.61 | 0.48 |
| 73 | 11.40 | Cr 64% | 0.42 | 0.31 | 0.66 | 0.46 |
| 74 | 11.42 | Cr 61% | 0.49 | 0.18 | 0.55 | 0.41 |
| 75 | 18.02 | O 78% | 0.47 | 0.47 | 0.71 | 0.55 |
| 76 | 18.15 | O 79% | 0.47 | 0.44 | 0.74 | 0.55 |
| 77 | 19.10 | O 84% | 0.28 | 0.39 | 0.55 | 0.41 |
| 78 | 19.60 | O 83% | 0.26 | 0.35 | 0.51 | 0.37 |

Over the whole mesh, with the branches numbered by frequency at each wave vector:

| Branch | Range (THz) | Mean γ | Its standard deviation | Heat capacity at 300 K (k) | Mostly |
| --- | --- | --- | --- | --- | --- |
| 1 | 0.16 to 1.85 | 1.88 | 1.10 | 0.997 | Cl 64% |
| 2 | 0.31 to 1.95 | 1.65 | 0.65 | 0.996 | Cl 59% |
| 3 | 0.41 to 2.02 | 1.63 | 0.56 | 0.994 | Cl 59% |
| 4 | 1.04 to 2.10 | 1.52 | 0.50 | 0.993 | Cl 57% |
| 5 | 1.28 to 2.20 | 1.60 | 0.43 | 0.992 | Cl 52% |
| 6 | 1.62 to 2.29 | 1.55 | 0.40 | 0.991 | Cl 50% |
| 7 | 1.72 to 2.44 | 1.66 | 0.33 | 0.990 | Cl 49% |
| 8 | 2.01 to 2.57 | 1.89 | 0.59 | 0.988 | Cl 45% |
| 9 | 2.29 to 2.93 | 1.53 | 0.38 | 0.986 | Cl 53% |
| 10 | 2.50 to 3.06 | 1.32 | 0.25 | 0.984 | Cl 59% |
| 11 | 2.75 to 3.18 | 1.26 | 0.25 | 0.982 | Cl 60% |
| 12 | 2.94 to 3.30 | 1.42 | 0.24 | 0.979 | Cl 59% |
| 13 | 3.11 to 3.39 | 1.33 | 0.23 | 0.978 | Cl 66% |
| 14 | 3.19 to 3.46 | 1.22 | 0.20 | 0.976 | Cl 69% |
| 15 | 3.34 to 3.59 | 1.13 | 0.13 | 0.975 | Cl 79% |
| 16 | 3.46 to 3.67 | 1.16 | 0.12 | 0.974 | Cl 79% |
| 17 | 3.57 to 3.80 | 1.20 | 0.13 | 0.972 | Cl 75% |
| 18 | 3.67 to 3.92 | 1.22 | 0.13 | 0.970 | Cl 74% |
| 19 | 3.75 to 4.06 | 1.17 | 0.19 | 0.968 | Cl 68% |
| 20 | 3.84 to 4.13 | 1.00 | 0.15 | 0.966 | Cl 72% |
| 21 | 3.99 to 4.21 | 1.08 | 0.12 | 0.965 | Cl 76% |
| 22 | 4.13 to 4.28 | 1.01 | 0.13 | 0.963 | Cl 78% |
| 23 | 4.23 to 4.44 | 0.95 | 0.11 | 0.961 | Cl 81% |
| 24 | 4.29 to 4.54 | 0.96 | 0.12 | 0.960 | Cl 79% |
| 25 | 4.36 to 4.64 | 1.00 | 0.11 | 0.959 | Cl 77% |
| 26 | 4.44 to 4.74 | 0.97 | 0.14 | 0.957 | Cl 76% |
| 27 | 4.53 to 4.87 | 0.91 | 0.13 | 0.954 | Cl 73% |
| 28 | 4.62 to 4.99 | 0.93 | 0.13 | 0.952 | Cl 74% |
| 29 | 4.75 to 5.18 | 0.95 | 0.15 | 0.949 | Cl 70% |
| 30 | 4.81 to 5.35 | 0.75 | 0.16 | 0.946 | Cl 70% |
| 31 | 4.93 to 5.43 | 0.74 | 0.20 | 0.943 | Cl 70% |
| 32 | 5.07 to 5.52 | 0.65 | 0.12 | 0.941 | Cl 67% |
| 33 | 5.30 to 5.66 | 0.62 | 0.11 | 0.938 | Cl 68% |
| 34 | 5.46 to 5.85 | 0.56 | 0.15 | 0.934 | Cl 66% |
| 35 | 5.71 to 6.11 | 0.57 | 0.12 | 0.929 | Cl 56% |
| 36 | 5.83 to 6.19 | 0.50 | 0.11 | 0.926 | Cl 57% |
| 37 | 6.10 to 6.41 | 0.55 | 0.22 | 0.921 | Cl 51% |
| 38 | 6.25 to 6.56 | 0.69 | 0.16 | 0.917 | Cl 46% |
| 39 | 6.56 to 6.87 | 1.13 | 0.15 | 0.909 | Cl 71% |
| 40 | 6.65 to 6.95 | 1.11 | 0.16 | 0.906 | Cl 79% |
| 41 | 6.97 to 7.07 | 1.01 | 0.05 | 0.902 | Cl 84% |
| 42 | 7.06 to 7.20 | 0.99 | 0.04 | 0.898 | Cl 84% |
| 43 | 7.21 to 7.28 | 0.83 | 0.04 | 0.895 | Cl 83% |
| 44 | 7.29 to 7.38 | 0.77 | 0.04 | 0.893 | Cl 89% |
| 45 | 7.35 to 7.47 | 0.71 | 0.03 | 0.891 | Cl 90% |
| 46 | 7.45 to 7.64 | 0.74 | 0.03 | 0.887 | Cl 88% |
| 47 | 7.55 to 7.71 | 0.72 | 0.06 | 0.885 | Cl 80% |
| 48 | 7.56 to 7.77 | 0.79 | 0.07 | 0.883 | Cl 80% |
| 49 | 7.70 to 7.83 | 0.72 | 0.06 | 0.880 | Cl 81% |
| 50 | 7.78 to 7.90 | 0.75 | 0.04 | 0.879 | Cl 86% |
| 51 | 7.89 to 7.98 | 0.70 | 0.05 | 0.876 | Cl 84% |
| 52 | 7.99 to 8.14 | 0.74 | 0.06 | 0.872 | Cl 84% |
| 53 | 8.20 to 8.27 | 0.70 | 0.03 | 0.867 | Cl 85% |
| 54 | 8.33 to 8.43 | 0.72 | 0.03 | 0.863 | Cl 89% |
| 55 | 8.38 to 8.46 | 0.59 | 0.04 | 0.861 | Cl 63% |
| 56 | 8.43 to 8.52 | 0.57 | 0.06 | 0.860 | Cl 61% |
| 57 | 8.68 to 8.79 | 0.76 | 0.06 | 0.852 | Cl 64% |
| 58 | 8.88 to 8.98 | 0.58 | 0.02 | 0.846 | Cl 79% |
| 59 | 8.94 to 9.03 | 0.59 | 0.02 | 0.844 | Cl 83% |
| 60 | 9.06 to 9.17 | 0.65 | 0.02 | 0.840 | Cl 63% |
| 61 | 9.11 to 9.27 | 0.63 | 0.05 | 0.837 | Cr 49% |
| 62 | 9.22 to 9.53 | 0.66 | 0.04 | 0.831 | Cr 47% |
| 63 | 9.30 to 9.65 | 0.66 | 0.03 | 0.828 | Cr 48% |
| 64 | 9.53 to 9.76 | 0.65 | 0.05 | 0.823 | Cl 46% |
| 65 | 9.77 to 9.96 | 0.67 | 0.03 | 0.817 | Cr 50% |
| 66 | 9.95 to 10.12 | 0.64 | 0.02 | 0.810 | Cr 51% |
| 67 | 10.10 to 10.42 | 0.58 | 0.03 | 0.805 | Cr 56% |
| 68 | 10.32 to 10.57 | 0.54 | 0.03 | 0.796 | Cr 58% |
| 69 | 10.48 to 10.81 | 0.50 | 0.02 | 0.789 | Cr 58% |
| 70 | 10.61 to 10.99 | 0.50 | 0.02 | 0.784 | Cr 59% |
| 71 | 10.81 to 11.09 | 0.51 | 0.02 | 0.779 | Cr 59% |
| 72 | 11.05 to 11.28 | 0.50 | 0.02 | 0.771 | Cr 62% |
| 73 | 11.24 to 11.55 | 0.45 | 0.02 | 0.765 | Cr 63% |
| 74 | 11.40 to 11.95 | 0.43 | 0.03 | 0.757 | Cr 62% |
| 75 | 17.94 to 18.02 | 0.55 | 0.00 | 0.523 | O 79% |
| 76 | 18.08 to 18.20 | 0.54 | 0.00 | 0.518 | O 79% |
| 77 | 19.05 to 19.21 | 0.41 | 0.00 | 0.483 | O 84% |
| 78 | 19.19 to 19.66 | 0.38 | 0.01 | 0.473 | O 83% |

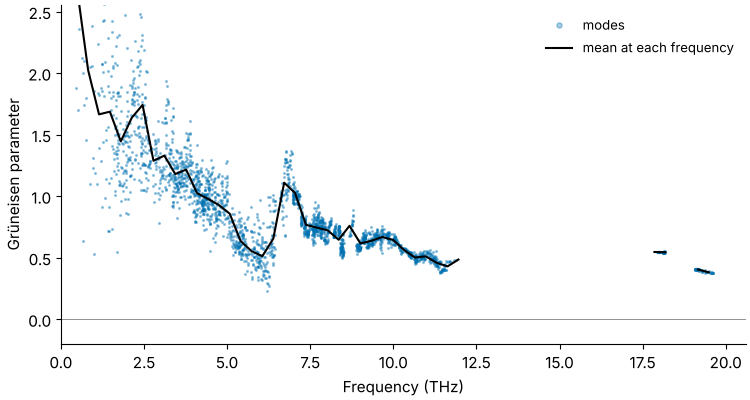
The volume Grüneisen parameters of 2,500 modes of ordering S20 picked at random from the mesh, of which 18 lie outside the plot. A positive one softens as the crystal swells. Modes with a negative one hold 0.0% of the heat capacity at 300 K.

#### Expansion to first order

Warming at a fixed cell builds up a thermal pressure, positive in compression, whose slope with temperature is Σ c·γᵢ/V over the modes, where c is a mode's heat capacity. Letting the cell yield turns that into α = S·Σ c·γ/V. At 300 K, Cv = 2.6595 k per atom and V = 20.781 Å³ per atom, so Cv/V = 1.7669 MPa/K.

| Direction | γ, weighted by heat capacity | Thermal pressure's slope (MPa/K) | α (10⁻⁶/K) |
| --- | --- | --- | --- |
| xx | 1.060 | 1.873 | 20.02 |
| yy | 0.821 | 1.451 | 31.92 |
| zz | 0.884 | 1.562 | 15.60 |
| yz | 0.068 | 0.120 | −26.52 |
| xz | −0.044 | −0.078 | −66.76 |
| xy | 0.134 | 0.236 | 116.62 |

The first three add up to a volume coefficient of 67.5×10⁻⁶/K, and the shears are engineering strains. The tensor's principal values are −38.2, 8.2, 97.6×10⁻⁶/K. Zero-point motion alone swells the static cell by 0.85% in volume. The heat capacity at constant pressure adds T·V·α·C·α, which is 0.0622 k per atom at 300 K.

| T (K) | γ = αBV/Cv | α along a (10⁻⁶/K) | along b | along c | α volume | Volume over the static one (%) | Cp (J/(K mol of atoms)) |
| --- | --- | --- | --- | --- | --- | --- | --- |
| 30 | 1.995 | 3.00 | 14.06 | −0.63 | 13.63 | 0.861 | 2.071 |
| 40 | 1.776 | 4.99 | 21.58 | −1.43 | 20.71 | 0.879 | 3.539 |
| 50 | 1.605 | 6.84 | 27.49 | −1.70 | 27.00 | 0.903 | 5.112 |
| 75 | 1.325 | 10.62 | 36.70 | −0.86 | 39.21 | 0.986 | 9.016 |
| 100 | 1.174 | 13.36 | 41.56 | 0.62 | 47.67 | 1.096 | 12.396 |
| 125 | 1.087 | 15.33 | 44.39 | 1.97 | 53.56 | 1.223 | 15.061 |
| 150 | 1.034 | 16.73 | 46.18 | 3.04 | 57.70 | 1.362 | 17.094 |
| 200 | 0.974 | 18.49 | 48.17 | 4.53 | 62.86 | 1.665 | 19.841 |
| 250 | 0.943 | 19.47 | 49.17 | 5.45 | 65.77 | 1.987 | 21.526 |
| 300 | 0.924 | 20.06 | 49.74 | 6.05 | 67.54 | 2.320 | 22.629 |
| 350 | 0.913 | 20.44 | 50.08 | 6.45 | 68.68 | 2.661 | 23.396 |

Under 30 K the mesh is too coarse for the few modes that count. By 400 K the strain from warming has passed 1.7% in the mean or 3% in one direction, and a theory of first order gives no value.

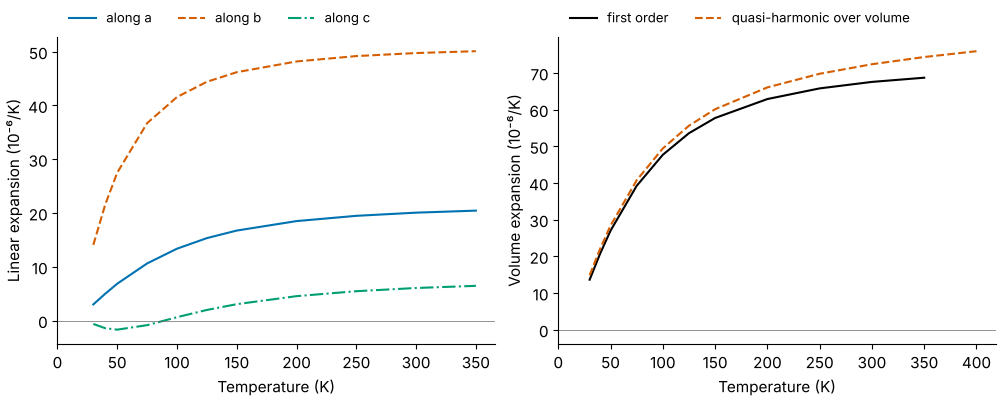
The coefficients of thermal expansion of ordering S20, along the conventional cell's axes to first order (left) and of its volume (right). The first-order curves end before the strain from warming passes 1.7% in the mean or 3% in one direction. The quasi-harmonic curve ends where its least free energy leaves the volumes in the fit, or at 1,000 K.

#### The quasi-harmonic approximation over volume

At each of these volumes the cell's shape and the atoms were relaxed in the static potential, and the phonons were calculated again. Energies are in meV per atom, the static one being measured from the static minimum.

| Change (%) | Volume (Å³/atom) | Static energy | Static pressure (GPa) | Lowest mode (THz) | Mean (THz) | Phonons' free energy at 0 K | 300 K | 600 K | 900 K | In the fit |
| --- | --- | --- | --- | --- | --- | --- | --- | --- | --- | --- |
| −3.5 | 20.054 | 2.16 | 1.007 | 0.18 | 7.084 | 43.95 | 2.46 | −110.42 | −262.19 | yes |
| −2.0 | 20.365 | 0.67 | 0.535 | 0.17 | 7.010 | 43.48 | 1.29 | −112.63 | −265.48 | yes |
| −1.0 | 20.573 | 0.16 | 0.255 | 0.17 | 6.963 | 43.19 | 0.52 | −114.08 | −267.63 | yes |
| 0.0 | 20.781 | 0.00 | 0.000 | 0.16 | 6.918 | 42.92 | −0.21 | −115.47 | −269.70 | yes |
| 1.0 | 20.989 | 0.15 | −0.229 | 0.16 | 6.877 | 42.66 | −0.93 | −116.84 | −271.73 | yes |
| 2.0 | 21.197 | 0.58 | −0.434 | 0.15 | 6.839 | 42.42 | −1.61 | −118.15 | −273.67 | yes |
| 3.5 | 21.508 | 1.69 | −0.700 | 0.14 | 6.786 | 42.10 | −2.59 | −120.02 | −276.45 | yes |
| 5.0 | 21.820 | 3.27 | −0.915 | 0.28i | 6.742 | 41.82 | −3.39 | −121.52 | −278.67 | no |
| 7.0 | 22.236 | 5.94 | −1.131 | 0.41i | 6.694 | 41.53 | −4.41 | −123.48 | −281.58 | no |
| 9.5 | 22.755 | 9.89 | −1.289 | 0.52i | 6.656 | 41.29 | −5.30 | −125.19 | −284.10 | no |

Modes that are imaginary or under 0.1 THz are left out of the sums, and take their entropy with them. So the fit uses the longest run of volumes round the static one in which a real lowest mode keeps a third of its frequency, the share that is left out changes by under 0.05%, the cell relaxed, and the results lie on smooth curves.

The static energy is fitted by a third-order Birch–Murnaghan curve, which gives the calculated pressures within 0.01 GPa, and the phonons' free energy by a parabola, which misses it at 300 K by at most 0.007 meV per atom. Their sum F is least at the equilibrium volume. There B = V·∂²F/∂V², α = (∂s/∂V)/B with s the entropy, and Cp = Cv + T·V·B·α².

| T (K) | Volume (Å³/atom) | B (GPa) | α volume (10⁻⁶/K) | The same to first order | Cp (J/(K mol of atoms)) |
| --- | --- | --- | --- | --- | --- |
| 0 | 20.9553 | 23.6 | 0.0 | 0.0 | 0.000 |
| 50 | 20.9677 | 23.4 | 28.4 | 27.0 | 5.181 |
| 75 | 20.9862 | 23.2 | 40.7 | 39.2 | 9.083 |
| 100 | 21.0098 | 22.9 | 49.4 | 47.7 | 12.455 |
| 125 | 21.0375 | 22.7 | 55.6 | 53.6 | 15.108 |
| 150 | 21.0680 | 22.4 | 60.1 | 57.7 | 17.128 |
| 200 | 21.1349 | 21.9 | 66.0 | 62.9 | 19.848 |
| 250 | 21.2070 | 21.4 | 69.8 | 65.8 | 21.509 |
| 300 | 21.2826 | 20.9 | 72.4 | 67.5 | 22.589 |
| 350 | 21.3608 | 20.5 | 74.3 | 68.7 | 23.334 |
| 400 | 21.4412 | 20.0 | 75.9 | none | 23.876 |

By 450 K the least free energy has left the volumes in the fit, and no value is given.

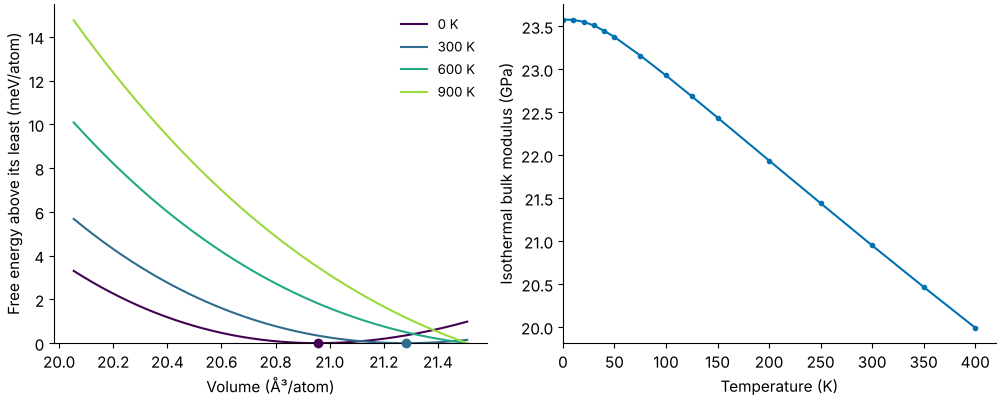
The fitted quasi-harmonic free energy of ordering S20 against volume, each curve measured from its own lowest value, with a dot on each minimum that lies inside the range (left). The bulk modulus is the curvature at the minimum (right).

#### Error bars

The first-order calculation was repeated with a supercell of 130 atoms, a mesh of 8×8×4 and strains of ±1.0%. Its lowest mode is 0.08 THz. At 300 K the two runs give the following.

| Run | α along a (10⁻⁶/K) | along b | along c | α volume | γ = αBV/Cv | Static B (GPa) | Cp (J/(K mol of atoms)) | Entropy (J/(K mol of atoms)) |
| --- | --- | --- | --- | --- | --- | --- | --- | --- |
| Main | 20.06 | 49.74 | 6.05 | 67.54 | 0.92 | 24.18 | 22.63 | 28.18 |
| Repeated | 20.04 | 50.14 | 4.77 | 66.79 | 0.91 | 24.20 | 22.62 | 28.17 |

The fit over volume was repeated without an outer volume.

| Fit | B (GPa) | α volume (10⁻⁶/K) |
| --- | --- | --- |
| All volumes | 20.95 | 72.35 |
| Without the smallest | 21.04 | 71.77 |

| Value | Source | Arithmetic | Change |
| --- | --- | --- | --- |
| Volume expansion, first order (10⁻⁶/K) | supercell, mesh and strain | 66.79 − 67.54 | −0.75 |
| Volume expansion, first order (10⁻⁶/K) | the two theories | 72.35 − 67.54 | 4.81 |
| Volume expansion, quasi-harmonic over volume (10⁻⁶/K) | the two theories | 67.54 − 72.35 | −4.81 |
| Volume expansion, quasi-harmonic over volume (10⁻⁶/K) | the fit's range | 71.77 − 72.35 | −0.58 |
| Grüneisen parameter, αBV/Cv | supercell, mesh and strain | 0.91 − 0.92 | −0.01 |
| Grüneisen parameter, αBV/Cv | the two theories | 4.81 × 0.0137, which is BV/Cv in 10⁶ K | 0.07 |
| Cp (J/(K mol of atoms)) | supercell, mesh and strain | 22.62 − 22.63 | −0.01 |
| Cp (J/(K mol of atoms)) | the expansion's bar | 2 × 4.87/143.95 × 0.52, which is Cp − Cv; 143.95 is the sum of the principal expansions without their signs | 0.04 |
| Vibrational entropy (J/(K mol of atoms)) | supercell, mesh and strain | 28.17 − 28.18 | −0.01 |
| Static bulk modulus (GPa) | supercell, mesh and strain | 24.20 − 24.18 | 0.02 |
| Bulk modulus, quasi-harmonic over volume (GPa) | the fit's range | 21.04 − 20.95 | 0.09 |

A value's bar is the root of the sum of the squares of its changes, and at least one in the last place that is printed.

### Ordering F3-7

The ordering (P1, 52 atoms) was taken from DFT and relaxed again in the learned potential, since phonons need a structure at rest in the forces that are used. Its volume went from 20.642 to 20.652 Å³ per atom, a change of 0.0%, and the furthest that an atom moved within the cell was 0.030 Å. The conventional cell is then a = 8.918, b = 9.015 and c = 13.921 Å, with α = 96.8°, β = 100.8° and γ = 98.8°.

The force constants come from moving each of the 52 atoms of the primitive cell by ±0.02 Å along three axes, in a supercell of 312 atoms whose shortest repeat is 18.8 Å. On a mesh of 8×8×6 wave vectors, which avoids Γ, the frequencies reach 19.78 THz and average 6.94 THz. The lowest is 0.07 THz, so none is imaginary.

The mesh's modes are spread as follows, per atom of the crystal. Each mode is divided among the elements by their shares of its kinetic energy.

| Frequency (THz) | All | O | Na | Cl | Cr |
| --- | --- | --- | --- | --- | --- |
| 0.00 to 0.66 | 0.0079 | 0.0003 | 0.0004 | 0.0047 | 0.0026 |
| 0.66 to 1.32 | 0.0465 | 0.0016 | 0.0024 | 0.0281 | 0.0144 |
| 1.32 to 1.98 | 0.1250 | 0.0036 | 0.0083 | 0.0788 | 0.0344 |
| 1.98 to 2.64 | 0.1231 | 0.0029 | 0.0217 | 0.0707 | 0.0278 |
| 2.64 to 3.30 | 0.1867 | 0.0028 | 0.0578 | 0.0989 | 0.0271 |
| 3.30 to 3.96 | 0.2182 | 0.0034 | 0.0256 | 0.1633 | 0.0259 |
| 3.96 to 4.62 | 0.2682 | 0.0046 | 0.0259 | 0.1997 | 0.0381 |
| 4.62 to 5.28 | 0.1848 | 0.0044 | 0.0196 | 0.1265 | 0.0343 |
| 5.28 to 5.93 | 0.1651 | 0.0033 | 0.0123 | 0.1115 | 0.0379 |
| 5.93 to 6.59 | 0.1362 | 0.0030 | 0.0220 | 0.0765 | 0.0346 |
| 6.59 to 7.25 | 0.1900 | 0.0055 | 0.0153 | 0.1532 | 0.0160 |
| 7.25 to 7.91 | 0.2732 | 0.0186 | 0.0049 | 0.2301 | 0.0196 |
| 7.91 to 8.57 | 0.2442 | 0.0302 | 0.0050 | 0.1821 | 0.0270 |
| 8.57 to 9.23 | 0.1446 | 0.0034 | 0.0009 | 0.1055 | 0.0349 |
| 9.23 to 9.89 | 0.1778 | 0.0067 | 0.0044 | 0.0840 | 0.0827 |
| 9.89 to 10.55 | 0.1297 | 0.0052 | 0.0025 | 0.0517 | 0.0703 |
| 10.55 to 11.21 | 0.1574 | 0.0041 | 0.0007 | 0.0566 | 0.0959 |
| 11.21 to 11.87 | 0.0665 | 0.0023 | 0.0003 | 0.0230 | 0.0408 |
| 11.87 to 12.53 | 0.0010 | 0.0000 | 0.0000 | 0.0004 | 0.0006 |
| 17.80 to 18.46 | 0.0769 | 0.0603 | 0.0007 | 0.0003 | 0.0157 |
| 18.46 to 19.12 | 0.0271 | 0.0230 | 0.0000 | 0.0002 | 0.0039 |
| 19.12 to 19.78 | 0.0498 | 0.0416 | 0.0000 | 0.0004 | 0.0077 |

#### Heat capacity and entropy

With x = hν/kT, a mode adds k·x²eˣ/(eˣ − 1)² to the heat capacity, k[x/(eˣ − 1) − ln(1 − e⁻ˣ)] to the entropy, and hν/2 + kT ln(1 − e⁻ˣ) to the free energy. These are averaged over the mesh, and given per atom. The mean square frequency is 63.26 THz², which corresponds to a Debye temperature of (h/k)·√(5⟨ν²⟩/3) = 493 K.

| T (K) | Free energy (meV) | Energy (meV) | Entropy (k) | Cv (k) | Cv (J/(g K)) |
| --- | --- | --- | --- | --- | --- |
| 0 | 43.06 | 43.06 | 0.0000 | 0.0000 | 0.0000 |
| 30 | 42.98 | 43.25 | 0.1057 | 0.2398 | 0.0542 |
| 40 | 42.85 | 43.53 | 0.1978 | 0.4125 | 0.0932 |
| 50 | 42.63 | 43.96 | 0.3098 | 0.5996 | 0.1354 |
| 75 | 41.61 | 45.76 | 0.6424 | 1.0671 | 0.2410 |
| 100 | 39.84 | 48.51 | 1.0068 | 1.4714 | 0.3323 |
| 125 | 37.28 | 52.04 | 1.3707 | 1.7881 | 0.4039 |
| 150 | 33.94 | 56.16 | 1.7189 | 2.0279 | 0.4580 |
| 200 | 25.15 | 65.65 | 2.3502 | 2.3471 | 0.5301 |
| 250 | 13.82 | 76.21 | 2.8961 | 2.5379 | 0.5732 |
| 300 | 0.29 | 87.42 | 3.3703 | 2.6585 | 0.6004 |
| 350 | −15.14 | 99.06 | 3.7865 | 2.7387 | 0.6185 |
| 400 | −32.27 | 110.99 | 4.1560 | 2.7942 | 0.6311 |
| 450 | −50.90 | 123.12 | 4.4876 | 2.8341 | 0.6401 |
| 500 | −70.90 | 135.39 | 4.7878 | 2.8636 | 0.6468 |
| 600 | −114.48 | 160.26 | 5.3137 | 2.9034 | 0.6557 |
| 700 | −162.26 | 185.39 | 5.7633 | 2.9281 | 0.6613 |
| 800 | −213.65 | 210.70 | 6.1554 | 2.9445 | 0.6650 |
| 900 | −268.22 | 236.12 | 6.5029 | 2.9559 | 0.6676 |
| 1000 | −325.62 | 261.63 | 6.8148 | 2.9641 | 0.6695 |

#### Stiffness

The cell was strained by ±0.6% in each of the six Voigt directions, with shears as engineering strains, and its atoms were relaxed each time. x, y and z are the Cartesian axes in which the conventional cell's unit vectors are a = (1.000, −0.001, −0.001), b = (−0.152, 0.988, 0.001), c = (−0.186, −0.149, 0.971). Stresses are in GPa, and positive in tension.

| Strain | xx | yy | zz | yz | xz | xy | Energy (meV/atom) | Largest shift (Å) |
| --- | --- | --- | --- | --- | --- | --- | --- | --- |
| +xx | 0.238 | 0.133 | 0.131 | −0.032 | −0.053 | 0.071 | 0.093 | 0.023 |
| −xx | −0.247 | −0.139 | −0.137 | 0.034 | 0.053 | −0.069 | 0.098 | 0.024 |
| +yy | 0.133 | 0.299 | 0.130 | 0.065 | 0.017 | 0.095 | 0.119 | 0.017 |
| −yy | −0.138 | −0.311 | −0.138 | −0.065 | −0.018 | −0.096 | 0.122 | 0.017 |
| +zz | 0.130 | 0.131 | 0.312 | 0.075 | −0.082 | −0.003 | 0.122 | 0.015 |
| −zz | −0.138 | −0.137 | −0.324 | −0.077 | 0.084 | 0.004 | 0.128 | 0.015 |
| +yz | −0.033 | 0.064 | 0.075 | 0.118 | 0.017 | 0.005 | 0.048 | 0.015 |
| −yz | 0.032 | −0.066 | −0.077 | −0.119 | −0.018 | −0.005 | 0.046 | 0.014 |
| +xz | −0.054 | 0.017 | −0.085 | 0.017 | 0.113 | −0.012 | 0.046 | 0.009 |
| −xz | 0.053 | −0.018 | 0.081 | −0.017 | −0.112 | 0.012 | 0.046 | 0.009 |
| +xy | 0.069 | 0.095 | −0.004 | 0.005 | −0.012 | 0.123 | 0.050 | 0.013 |
| −xy | −0.071 | −0.096 | 0.003 | −0.005 | 0.012 | −0.123 | 0.048 | 0.013 |

Each column of the stiffness is the difference between two such stresses over 0.012. So C₁₁ = (0.238 − (−0.247))/0.012 = 40.4 GPa. Making the matrix symmetric and giving it the relaxed structure's symmetry changes no entry by more than 0.1 GPa.

| C (GPa) | xx | yy | zz | yz | xz | xy |
| --- | --- | --- | --- | --- | --- | --- |
| xx | 40.4 | 22.6 | 22.4 | −5.4 | −8.8 | 11.6 |
| yy | 22.6 | 50.8 | 22.4 | 10.8 | 2.9 | 15.9 |
| zz | 22.4 | 22.4 | 53.0 | 12.7 | −13.9 | −0.6 |
| yz | −5.4 | 10.8 | 12.7 | 19.7 | 2.9 | 0.8 |
| xz | −8.8 | 2.9 | −13.9 | 2.9 | 18.8 | −2.0 |
| xy | 11.6 | 15.9 | −0.6 | 0.8 | −2.0 | 20.6 |

Its least eigenvalue is 4.1 GPa, so it resists every strain. Its inverse is the compliance S, and one over the sum of S's upper left nine entries is the static bulk modulus under even pressure, 23.0 GPa.

#### Grüneisen parameters

The force constants were calculated again in each of the twelve strained cells. A mode with eigenvector e and angular frequency ω then has γᵢ = −⟨e|∂D/∂εᵢ|e⟩/(2ω²) = −∂ln ω/∂εᵢ, where D is the dynamical matrix, and its volume parameter is the mean of γ along x, y and z. The optical modes at Γ are these. Modes within 0.005 THz share their mean. No separate long-range electric term is added to the phonons, so the splitting of longitudinal from transverse optical modes is missing at Γ and rough near it.

| Mode | THz | Mostly | γ xx | γ yy | γ zz | γ volume |
| --- | --- | --- | --- | --- | --- | --- |
| 4 | 1.34 | Cl 64% | 1.34 | 1.36 | 3.08 | 1.93 |
| 5 | 1.41 | Cl 64% | 0.47 | 0.65 | 2.36 | 1.16 |
| 6 | 1.63 | Cl 61% | 0.88 | 1.80 | 0.39 | 1.02 |
| 7 | 1.69 | Cl 59% | 0.84 | 1.78 | 0.31 | 0.98 |
| 8 | 1.83 | Cl 71% | 1.73 | 0.90 | 1.47 | 1.37 |
| 9 | 1.90 | Cl 61% | 1.89 | 0.96 | 1.01 | 1.29 |
| 10 | 1.99 | Cl 67% | 1.70 | 1.29 | 1.32 | 1.44 |
| 11 | 2.11 | Cl 48% | 0.55 | 1.34 | 0.63 | 0.84 |
| 12 | 2.25 | Cl 53% | 0.60 | 1.50 | 1.14 | 1.08 |
| 13 | 2.39 | Cl 63% | 0.97 | 1.08 | 1.18 | 1.08 |
| 14 | 2.42 | Cl 49% | 0.23 | 2.74 | 0.84 | 1.27 |
| 15 | 2.58 | Cl 53% | 0.67 | 1.41 | 0.75 | 0.94 |
| 16 | 2.60 | Cl 46% | 1.19 | 2.40 | 0.81 | 1.47 |
| 17 | 2.68 | Cl 63% | 1.01 | 0.84 | 0.60 | 0.82 |
| 18 | 2.79 | Cl 43% | 0.06 | 2.68 | 1.67 | 1.47 |
| 19 | 2.88 | Cl 63% | 0.58 | 1.60 | 1.75 | 1.31 |
| 20 | 2.92 | Cl 51% | 0.41 | 1.36 | 1.49 | 1.09 |
| 21 | 2.98 | Cl 60% | 0.12 | 1.24 | 1.47 | 0.94 |
| 22 | 3.02 | Cl 48% | 2.53 | 1.51 | 0.91 | 1.65 |
| 23 | 3.14 | Cl 48% | 0.57 | 1.89 | 1.86 | 1.44 |
| 24 | 3.15 | Cl 50% | 1.01 | 1.51 | 1.80 | 1.44 |
| 25 | 3.22 | Cl 59% | 1.24 | 0.62 | 1.52 | 1.13 |
| 26 | 3.25 | Cl 70% | 0.69 | 1.13 | 1.60 | 1.14 |
| 27 | 3.38 | Cl 64% | 0.44 | 1.45 | 1.73 | 1.21 |
| 28 | 3.42 | Cl 72% | 0.58 | 0.91 | 1.50 | 1.00 |
| 29 | 3.45 | Cl 72% | 0.99 | 1.33 | 1.28 | 1.20 |
| 30 | 3.52 | Cl 78% | 1.40 | 0.97 | 0.92 | 1.09 |
| 31 | 3.58 | Cl 78% | 0.77 | 1.01 | 1.15 | 0.98 |
| 32 | 3.66 | Cl 86% | 0.85 | 1.17 | 1.19 | 1.07 |
| 33 | 3.72 | Cl 76% | 1.25 | 1.45 | 1.42 | 1.37 |
| 34 | 3.80 | Cl 72% | 0.75 | 1.17 | 1.39 | 1.10 |
| 35 | 3.82 | Cl 78% | 0.88 | 1.06 | 1.12 | 1.02 |
| 36 | 3.93 | Cl 83% | 1.32 | 0.83 | 1.15 | 1.10 |
| 37 | 3.95 | Cl 76% | 1.16 | 0.98 | 1.21 | 1.12 |
| 38 | 4.08 | Cl 84% | 0.87 | 0.77 | 1.04 | 0.90 |
| 39 | 4.10 | Cl 80% | 0.89 | 1.18 | 1.17 | 1.08 |
| 40 | 4.16 | Cl 83% | 1.10 | 1.19 | 1.14 | 1.15 |
| 41 | 4.18 | Cl 80% | 0.93 | 1.48 | 1.25 | 1.22 |
| 42 | 4.26 | Cl 78% | 1.18 | 1.10 | 1.09 | 1.12 |
| 43 | 4.28 | Cl 82% | 0.59 | 1.22 | 1.22 | 1.01 |
| 44 | 4.30 | Cl 81% | 0.71 | 1.35 | 1.12 | 1.06 |
| 45 | 4.35 | Cl 81% | 0.90 | 0.80 | 0.87 | 0.86 |
| 46 | 4.43 | Cl 74% | 0.89 | 1.06 | 1.00 | 0.98 |
| 47 | 4.44 | Cl 68% | 0.69 | 1.10 | 0.92 | 0.90 |
| 48 | 4.51 | Cl 63% | 0.90 | 0.67 | 0.94 | 0.84 |
| 49 | 4.53 | Cl 61% | 0.83 | 0.75 | 0.77 | 0.78 |
| 50 | 4.59 | Cl 67% | 0.85 | 1.05 | 1.19 | 1.03 |
| 51 | 4.64 | Cl 64% | 0.80 | 0.83 | 0.98 | 0.87 |
| 52 | 4.70 | Cl 65% | 1.01 | 1.06 | 1.18 | 1.09 |
| 53 | 4.71 | Cl 64% | 0.80 | 1.16 | 0.76 | 0.91 |
| 54 | 4.85 | Cl 69% | 0.94 | 0.95 | 1.43 | 1.11 |
| 55 | 4.90 | Cl 73% | 0.76 | 0.92 | 0.75 | 0.81 |
| 56 | 4.92 | Cl 65% | 0.95 | 0.91 | 1.04 | 0.97 |
| 57 | 5.03 | Cl 76% | 0.60 | 0.93 | 0.83 | 0.79 |
| 58 | 5.11 | Cl 65% | 1.43 | 0.59 | 1.43 | 1.15 |
| 59 | 5.16 | Cl 60% | 0.49 | 0.50 | 0.81 | 0.60 |
| 60 | 5.17 | Cl 54% | 0.48 | 0.47 | 0.58 | 0.51 |
| 61 | 5.25 | Cl 73% | 0.47 | 0.67 | 1.00 | 0.72 |
| 62 | 5.30 | Cl 68% | 0.80 | 0.46 | 0.94 | 0.73 |
| 63 | 5.31 | Cl 76% | 0.69 | 0.65 | 1.02 | 0.79 |
| 64 | 5.37 | Cl 74% | 0.85 | 0.66 | 0.85 | 0.79 |
| 65 | 5.49 | Cl 66% | 0.60 | 0.46 | 0.55 | 0.54 |
| 66 | 5.51 | Cl 68% | 0.70 | 0.56 | 0.75 | 0.67 |
| 67 | 5.57 | Cl 66% | 0.65 | 0.36 | 0.75 | 0.59 |
| 68 | 5.60 | Cl 67% | 0.78 | 0.68 | 0.87 | 0.78 |
| 69 | 5.68 | Cl 71% | 0.97 | 0.78 | 1.46 | 1.07 |
| 70 | 6.11 | Cl 61% | 0.30 | 0.39 | 0.35 | 0.34 |
| 71 | 6.15 | Cl 59% | 0.70 | 0.43 | 0.68 | 0.60 |
| 72 | 6.22 | Cl 49% | 0.80 | 0.58 | 0.53 | 0.63 |
| 73 | 6.34 | Cl 45% | 0.94 | 0.47 | 0.84 | 0.75 |
| 74 | 6.37 | Cl 53% | 0.42 | 0.38 | 0.39 | 0.40 |
| 75 | 6.45 | Cl 57% | 0.73 | 0.52 | 0.68 | 0.64 |
| 76 | 6.49 | Cl 57% | 0.45 | 0.35 | 0.57 | 0.46 |
| 77 | 6.64 | Cl 62% | 0.97 | 0.99 | 0.99 | 0.98 |
| 78 | 6.77 | Cl 82% | 0.70 | 1.03 | 0.70 | 0.81 |
| 79 | 6.80 | Cl 78% | 0.84 | 0.74 | 0.82 | 0.80 |
| 80 | 6.87 | Cl 79% | 0.70 | 1.12 | 1.13 | 0.98 |
| 81 | 6.96 | Cl 86% | 0.81 | 1.14 | 1.01 | 0.99 |
| 82 | 7.07 | Cl 78% | 0.66 | 0.94 | 0.86 | 0.82 |
| 83 | 7.09 | Cl 83% | 0.64 | 0.89 | 0.82 | 0.78 |
| 84 | 7.13 | Cl 89% | 0.68 | 0.80 | 0.94 | 0.81 |
| 85 | 7.16 | Cl 83% | 0.84 | 0.92 | 0.71 | 0.82 |
| 86 | 7.24 | Cl 93% | 0.70 | 0.75 | 0.85 | 0.77 |
| 87 | 7.30 | Cl 88% | 0.71 | 1.09 | 0.76 | 0.85 |
| 88 | 7.33 | Cl 82% | 0.67 | 1.01 | 0.68 | 0.79 |
| 89 | 7.36 | Cl 89% | 0.59 | 0.91 | 1.00 | 0.83 |
| 90 | 7.44 | Cl 82% | 0.63 | 0.76 | 0.86 | 0.75 |
| 91 | 7.46 | Cl 92% | 0.61 | 0.69 | 0.86 | 0.72 |
| 92 | 7.52 | Cl 84% | 0.56 | 0.85 | 0.70 | 0.70 |
| 93 | 7.59 | Cl 80% | 0.62 | 0.72 | 0.82 | 0.72 |
| 94 | 7.63 | Cl 79% | 0.57 | 0.54 | 0.87 | 0.66 |
| 95 | 7.69 | Cl 89% | 0.80 | 0.83 | 0.84 | 0.82 |
| 96 | 7.71 | Cl 85% | 0.45 | 0.91 | 0.70 | 0.69 |
| 97 | 7.75 | Cl 81% | 0.66 | 0.67 | 0.88 | 0.74 |
| 98 | 7.79 | Cl 83% | 0.64 | 0.85 | 0.82 | 0.77 |
| 99 | 7.86 | Cl 80% | 0.55 | 0.73 | 0.88 | 0.72 |
| 100 | 7.88 | Cl 87% | 0.57 | 0.64 | 0.75 | 0.65 |
| 101 | 7.93 | Cl 85% | 0.57 | 0.49 | 0.81 | 0.62 |
| 102 | 8.01 | Cl 87% | 0.76 | 0.66 | 0.76 | 0.73 |
| 103 | 8.04 | Cl 78% | 0.72 | 0.63 | 0.79 | 0.71 |
| 104 | 8.09 | Cl 89% | 0.68 | 0.69 | 0.58 | 0.65 |
| 105 | 8.18 | Cl 75% | 0.70 | 0.49 | 0.84 | 0.68 |
| 106 | 8.20 | Cl 87% | 0.58 | 0.61 | 0.67 | 0.62 |
| 107 | 8.23 | Cl 79% | 0.72 | 0.77 | 0.74 | 0.74 |
| 108 | 8.31 | Cl 66% | 0.74 | 0.68 | 0.61 | 0.68 |
| 109 | 8.33 | Cl 84% | 0.79 | 0.73 | 0.83 | 0.79 |
| 110 | 8.36 | Cl 63% | 0.58 | 0.53 | 0.57 | 0.56 |
| 111 | 8.51 | Cl 69% | 0.59 | 0.51 | 0.68 | 0.59 |
| 112 | 8.54 | Cl 46% | 0.54 | 0.73 | 0.66 | 0.64 |
| 113 | 8.56 | Cl 61% | 0.56 | 0.59 | 0.88 | 0.68 |
| 114 | 8.62 | Cl 50% | 0.54 | 0.81 | 0.74 | 0.70 |
| 115 | 8.84 | Cl 92% | 0.39 | 0.51 | 0.57 | 0.49 |
| 116 | 8.91 | Cl 88% | 0.55 | 0.61 | 0.65 | 0.60 |
| 117 | 9.03 | Cl 89% | 0.53 | 0.66 | 0.69 | 0.63 |
| 118 | 9.08 | Cl 73% | 0.61 | 0.71 | 0.54 | 0.62 |
| 119 | 9.11 | Cl 65% | 0.62 | 0.64 | 0.68 | 0.65 |
| 120 | 9.20 | Cl 51% | 0.57 | 0.69 | 0.91 | 0.72 |
| 121 | 9.21 | Cl 55% | 0.67 | 0.73 | 0.64 | 0.68 |
| 122 | 9.29 | Cl 49% | 0.62 | 0.76 | 0.69 | 0.69 |
| 123 | 9.31 | Cl 55% | 0.65 | 0.57 | 0.77 | 0.67 |
| 124 | 9.41 | Cl 49% | 0.61 | 0.61 | 0.80 | 0.68 |
| 125 | 9.49 | Cl 47% | 0.57 | 0.58 | 0.76 | 0.64 |
| 126 | 9.53 | Cl 50% | 0.53 | 0.58 | 0.67 | 0.59 |
| 127 | 9.61 | Cr 51% | 0.64 | 0.63 | 0.70 | 0.66 |
| 128 | 9.68 | Cl 46% | 0.60 | 0.59 | 0.61 | 0.60 |
| 129 | 9.76 | Cr 51% | 0.75 | 0.45 | 0.89 | 0.70 |
| 130 | 9.85 | Cr 44% | 0.55 | 0.57 | 0.66 | 0.59 |
| 131 | 9.95 | Cr 52% | 0.82 | 0.52 | 0.80 | 0.72 |
| 132 | 10.15 | Cr 53% | 0.64 | 0.55 | 0.67 | 0.62 |
| 133 | 10.21 | Cr 52% | 0.68 | 0.62 | 0.54 | 0.61 |
| 134 | 10.26 | Cr 53% | 0.59 | 0.64 | 0.56 | 0.60 |
| 135 | 10.38 | Cr 58% | 0.44 | 0.55 | 0.55 | 0.51 |
| 136 | 10.44 | Cr 59% | 0.40 | 0.44 | 0.61 | 0.48 |
| 137 | 10.58 | Cr 60% | 0.42 | 0.51 | 0.52 | 0.48 |
| 138 | 10.62 | Cr 59% | 0.59 | 0.39 | 0.57 | 0.52 |
| 139 | 10.75 | Cr 58% | 0.44 | 0.61 | 0.52 | 0.52 |
| 140 | 10.86 | Cr 61% | 0.54 | 0.28 | 0.64 | 0.49 |
| 141 | 10.91 | Cr 60% | 0.54 | 0.57 | 0.53 | 0.55 |
| 142 | 10.94 | Cr 62% | 0.35 | 0.50 | 0.64 | 0.49 |
| 143 | 11.01 | Cr 61% | 0.34 | 0.49 | 0.62 | 0.48 |
| 144 | 11.08 | Cr 64% | 0.33 | 0.61 | 0.49 | 0.47 |
| 145 | 11.19 | Cr 66% | 0.27 | 0.46 | 0.56 | 0.43 |
| 146 | 11.21 | Cr 62% | 0.45 | 0.63 | 0.45 | 0.51 |
| 147 | 11.41 | Cr 64% | 0.30 | 0.48 | 0.28 | 0.36 |
| 148 | 11.48 | Cr 58% | 0.41 | 0.61 | 0.51 | 0.51 |
| 149 | 17.96 | O 79% | 0.53 | 0.65 | 0.43 | 0.54 |
| 150 | 18.04 | O 78% | 0.56 | 0.68 | 0.46 | 0.57 |
| 151 | 18.08 | O 78% | 0.54 | 0.48 | 0.56 | 0.52 |
| 152 | 18.26 | O 79% | 0.52 | 0.58 | 0.44 | 0.51 |
| 153 | 18.93 | O 85% | 0.39 | 0.56 | 0.34 | 0.43 |
| 154 | 19.09 | O 84% | 0.42 | 0.40 | 0.39 | 0.40 |
| 155 | 19.39 | O 83% | 0.30 | 0.61 | 0.37 | 0.43 |
| 156 | 19.47 | O 84% | 0.34 | 0.58 | 0.31 | 0.41 |

Over the whole mesh, with the branches numbered by frequency at each wave vector:

| Branch | Range (THz) | Mean γ | Its standard deviation | Heat capacity at 300 K (k) | Mostly |
| --- | --- | --- | --- | --- | --- |
| 1 | 0.07 to 1.21 | 1.82 | 1.20 | 0.993 | Cl 60% |
| 2 | 0.11 to 1.38 | 1.55 | 0.73 | 0.998 | Cl 60% |
| 3 | 0.36 to 1.49 | 1.62 | 0.58 | 0.997 | Cl 61% |
| 4 | 1.00 to 1.57 | 1.61 | 0.54 | 0.996 | Cl 62% |
| 5 | 1.24 to 1.66 | 1.56 | 0.50 | 0.995 | Cl 62% |
| 6 | 1.46 to 1.80 | 1.37 | 0.35 | 0.994 | Cl 64% |
| 7 | 1.60 to 1.87 | 1.31 | 0.28 | 0.994 | Cl 64% |
| 8 | 1.69 to 1.97 | 1.15 | 0.17 | 0.993 | Cl 64% |
| 9 | 1.81 to 2.06 | 1.10 | 0.17 | 0.992 | Cl 63% |
| 10 | 1.85 to 2.13 | 1.08 | 0.19 | 0.992 | Cl 62% |
| 11 | 2.01 to 2.34 | 1.00 | 0.15 | 0.991 | Cl 60% |
| 12 | 2.05 to 2.40 | 1.02 | 0.16 | 0.990 | Cl 60% |
| 13 | 2.18 to 2.45 | 0.98 | 0.13 | 0.989 | Cl 60% |
| 14 | 2.27 to 2.60 | 1.17 | 0.24 | 0.987 | Cl 54% |
| 15 | 2.36 to 2.66 | 1.27 | 0.28 | 0.986 | Cl 51% |
| 16 | 2.43 to 2.74 | 1.20 | 0.18 | 0.985 | Cl 52% |
| 17 | 2.52 to 2.81 | 1.23 | 0.14 | 0.985 | Cl 51% |
| 18 | 2.66 to 2.88 | 1.32 | 0.19 | 0.984 | Cl 49% |
| 19 | 2.73 to 2.93 | 1.25 | 0.18 | 0.983 | Cl 53% |
| 20 | 2.87 to 3.00 | 1.30 | 0.21 | 0.982 | Cl 51% |
| 21 | 2.93 to 3.07 | 1.25 | 0.18 | 0.981 | Cl 50% |
| 22 | 2.98 to 3.11 | 1.27 | 0.16 | 0.980 | Cl 52% |
| 23 | 3.06 to 3.19 | 1.19 | 0.18 | 0.979 | Cl 53% |
| 24 | 3.12 to 3.24 | 1.17 | 0.15 | 0.979 | Cl 56% |
| 25 | 3.15 to 3.32 | 1.12 | 0.11 | 0.978 | Cl 60% |
| 26 | 3.21 to 3.37 | 1.12 | 0.11 | 0.977 | Cl 62% |
| 27 | 3.28 to 3.45 | 1.12 | 0.10 | 0.976 | Cl 72% |
| 28 | 3.34 to 3.53 | 1.13 | 0.12 | 0.975 | Cl 73% |
| 29 | 3.39 to 3.57 | 1.13 | 0.11 | 0.975 | Cl 75% |
| 30 | 3.45 to 3.62 | 1.11 | 0.09 | 0.974 | Cl 77% |
| 31 | 3.48 to 3.66 | 1.12 | 0.10 | 0.973 | Cl 77% |
| 32 | 3.57 to 3.72 | 1.13 | 0.09 | 0.972 | Cl 76% |
| 33 | 3.62 to 3.79 | 1.11 | 0.10 | 0.971 | Cl 77% |
| 34 | 3.68 to 3.88 | 1.10 | 0.09 | 0.970 | Cl 76% |
| 35 | 3.72 to 3.95 | 1.07 | 0.10 | 0.969 | Cl 76% |
| 36 | 3.79 to 3.99 | 1.06 | 0.09 | 0.968 | Cl 76% |
| 37 | 3.85 to 4.06 | 1.06 | 0.10 | 0.968 | Cl 75% |
| 38 | 3.88 to 4.10 | 1.00 | 0.10 | 0.967 | Cl 75% |
| 39 | 3.96 to 4.13 | 0.96 | 0.10 | 0.966 | Cl 76% |
| 40 | 4.01 to 4.16 | 0.99 | 0.09 | 0.965 | Cl 76% |
| 41 | 4.06 to 4.19 | 0.99 | 0.08 | 0.964 | Cl 76% |
| 42 | 4.10 to 4.26 | 1.00 | 0.09 | 0.964 | Cl 76% |
| 43 | 4.13 to 4.28 | 1.02 | 0.11 | 0.963 | Cl 75% |
| 44 | 4.17 to 4.35 | 1.06 | 0.11 | 0.962 | Cl 75% |
| 45 | 4.20 to 4.38 | 1.02 | 0.11 | 0.962 | Cl 75% |
| 46 | 4.25 to 4.42 | 1.00 | 0.10 | 0.961 | Cl 74% |
| 47 | 4.31 to 4.47 | 0.99 | 0.12 | 0.960 | Cl 74% |
| 48 | 4.36 to 4.51 | 0.95 | 0.11 | 0.959 | Cl 74% |
| 49 | 4.40 to 4.54 | 0.96 | 0.11 | 0.958 | Cl 73% |
| 50 | 4.49 to 4.60 | 1.00 | 0.08 | 0.957 | Cl 72% |
| 51 | 4.53 to 4.65 | 1.04 | 0.10 | 0.956 | Cl 70% |
| 52 | 4.60 to 4.76 | 0.97 | 0.11 | 0.955 | Cl 69% |
| 53 | 4.65 to 4.81 | 0.98 | 0.11 | 0.954 | Cl 72% |
| 54 | 4.71 to 4.89 | 0.98 | 0.11 | 0.952 | Cl 69% |
| 55 | 4.77 to 4.96 | 0.93 | 0.10 | 0.951 | Cl 68% |
| 56 | 4.86 to 5.01 | 0.92 | 0.10 | 0.950 | Cl 68% |
| 57 | 4.90 to 5.09 | 0.93 | 0.14 | 0.948 | Cl 67% |
| 58 | 4.97 to 5.17 | 0.89 | 0.14 | 0.947 | Cl 66% |
| 59 | 5.04 to 5.25 | 0.88 | 0.15 | 0.945 | Cl 68% |
| 60 | 5.11 to 5.31 | 0.82 | 0.13 | 0.944 | Cl 70% |
| 61 | 5.18 to 5.38 | 0.77 | 0.11 | 0.943 | Cl 69% |
| 62 | 5.24 to 5.46 | 0.69 | 0.06 | 0.941 | Cl 68% |
| 63 | 5.32 to 5.54 | 0.66 | 0.08 | 0.939 | Cl 68% |
| 64 | 5.38 to 5.63 | 0.70 | 0.11 | 0.938 | Cl 69% |
| 65 | 5.45 to 5.68 | 0.65 | 0.09 | 0.936 | Cl 69% |
| 66 | 5.51 to 5.76 | 0.66 | 0.08 | 0.935 | Cl 69% |
| 67 | 5.57 to 5.86 | 0.67 | 0.12 | 0.934 | Cl 67% |
| 68 | 5.61 to 5.89 | 0.70 | 0.15 | 0.932 | Cl 66% |
| 69 | 5.70 to 5.98 | 0.57 | 0.13 | 0.930 | Cl 61% |
| 70 | 5.94 to 6.11 | 0.51 | 0.10 | 0.927 | Cl 57% |
| 71 | 6.00 to 6.15 | 0.44 | 0.09 | 0.925 | Cl 57% |
| 72 | 6.02 to 6.28 | 0.49 | 0.10 | 0.922 | Cl 55% |
| 73 | 6.12 to 6.34 | 0.54 | 0.09 | 0.921 | Cl 55% |
| 74 | 6.26 to 6.43 | 0.62 | 0.09 | 0.919 | Cl 56% |
| 75 | 6.31 to 6.50 | 0.66 | 0.09 | 0.917 | Cl 57% |
| 76 | 6.39 to 6.55 | 0.68 | 0.10 | 0.915 | Cl 56% |
| 77 | 6.59 to 6.68 | 0.86 | 0.08 | 0.911 | Cl 64% |
| 78 | 6.69 to 6.81 | 0.86 | 0.04 | 0.908 | Cl 77% |
| 79 | 6.77 to 6.84 | 0.82 | 0.04 | 0.907 | Cl 76% |
| 80 | 6.88 to 6.93 | 0.97 | 0.03 | 0.904 | Cl 79% |
| 81 | 6.94 to 6.97 | 0.95 | 0.04 | 0.903 | Cl 85% |
| 82 | 7.05 to 7.09 | 0.87 | 0.04 | 0.900 | Cl 82% |
| 83 | 7.09 to 7.16 | 0.80 | 0.02 | 0.898 | Cl 81% |
| 84 | 7.13 to 7.18 | 0.83 | 0.02 | 0.898 | Cl 88% |
| 85 | 7.15 to 7.23 | 0.87 | 0.04 | 0.896 | Cl 86% |
| 86 | 7.21 to 7.27 | 0.77 | 0.05 | 0.895 | Cl 89% |
| 87 | 7.26 to 7.32 | 0.84 | 0.04 | 0.894 | Cl 86% |
| 88 | 7.32 to 7.38 | 0.82 | 0.03 | 0.892 | Cl 87% |
| 89 | 7.36 to 7.42 | 0.78 | 0.04 | 0.891 | Cl 89% |
| 90 | 7.42 to 7.47 | 0.73 | 0.03 | 0.890 | Cl 88% |
| 91 | 7.45 to 7.52 | 0.72 | 0.04 | 0.888 | Cl 88% |
| 92 | 7.51 to 7.57 | 0.71 | 0.04 | 0.887 | Cl 83% |
| 93 | 7.55 to 7.61 | 0.72 | 0.04 | 0.886 | Cl 83% |
| 94 | 7.61 to 7.66 | 0.71 | 0.04 | 0.884 | Cl 83% |
| 95 | 7.63 to 7.70 | 0.74 | 0.03 | 0.884 | Cl 85% |
| 96 | 7.68 to 7.74 | 0.69 | 0.04 | 0.882 | Cl 83% |
| 97 | 7.74 to 7.81 | 0.75 | 0.05 | 0.881 | Cl 82% |
| 98 | 7.77 to 7.83 | 0.74 | 0.05 | 0.880 | Cl 78% |
| 99 | 7.83 to 7.89 | 0.74 | 0.04 | 0.878 | Cl 82% |
| 100 | 7.86 to 7.92 | 0.74 | 0.05 | 0.877 | Cl 83% |
| 101 | 7.90 to 7.96 | 0.67 | 0.03 | 0.876 | Cl 86% |
| 102 | 7.95 to 8.02 | 0.68 | 0.04 | 0.874 | Cl 85% |
| 103 | 7.98 to 8.05 | 0.69 | 0.03 | 0.873 | Cl 81% |
| 104 | 8.05 to 8.10 | 0.69 | 0.02 | 0.872 | Cl 81% |
| 105 | 8.13 to 8.18 | 0.65 | 0.01 | 0.870 | Cl 77% |
| 106 | 8.19 to 8.25 | 0.68 | 0.02 | 0.867 | Cl 82% |
| 107 | 8.23 to 8.29 | 0.73 | 0.03 | 0.866 | Cl 81% |
| 108 | 8.29 to 8.33 | 0.71 | 0.02 | 0.865 | Cl 80% |
| 109 | 8.31 to 8.37 | 0.69 | 0.05 | 0.864 | Cl 74% |
| 110 | 8.37 to 8.43 | 0.60 | 0.03 | 0.862 | Cl 68% |
| 111 | 8.46 to 8.50 | 0.54 | 0.02 | 0.860 | Cl 63% |
| 112 | 8.50 to 8.54 | 0.62 | 0.02 | 0.858 | Cl 53% |
| 113 | 8.55 to 8.61 | 0.63 | 0.02 | 0.857 | Cl 56% |
| 114 | 8.61 to 8.63 | 0.76 | 0.03 | 0.856 | Cl 53% |
| 115 | 8.84 to 8.90 | 0.53 | 0.01 | 0.848 | Cl 92% |
| 116 | 8.89 to 8.93 | 0.56 | 0.01 | 0.847 | Cl 92% |
| 117 | 8.98 to 9.05 | 0.62 | 0.02 | 0.843 | Cl 87% |
| 118 | 9.06 to 9.09 | 0.65 | 0.04 | 0.842 | Cl 73% |
| 119 | 9.08 to 9.14 | 0.66 | 0.04 | 0.840 | Cl 66% |
| 120 | 9.14 to 9.20 | 0.70 | 0.02 | 0.839 | Cl 57% |
| 121 | 9.19 to 9.27 | 0.72 | 0.03 | 0.836 | Cl 50% |
| 122 | 9.27 to 9.34 | 0.70 | 0.02 | 0.834 | Cl 49% |
| 123 | 9.31 to 9.41 | 0.66 | 0.03 | 0.833 | Cl 50% |
| 124 | 9.35 to 9.45 | 0.65 | 0.05 | 0.831 | Cl 48% |
| 125 | 9.42 to 9.51 | 0.61 | 0.02 | 0.829 | Cl 49% |
| 126 | 9.47 to 9.57 | 0.63 | 0.05 | 0.827 | Cl 48% |
| 127 | 9.55 to 9.64 | 0.64 | 0.03 | 0.825 | Cl 47% |
| 128 | 9.62 to 9.75 | 0.62 | 0.02 | 0.821 | Cr 46% |
| 129 | 9.75 to 9.91 | 0.64 | 0.04 | 0.818 | Cr 49% |
| 130 | 9.82 to 9.94 | 0.63 | 0.02 | 0.815 | Cr 49% |
| 131 | 9.91 to 10.02 | 0.67 | 0.03 | 0.813 | Cr 51% |
| 132 | 10.03 to 10.17 | 0.60 | 0.02 | 0.808 | Cr 52% |
| 133 | 10.18 to 10.26 | 0.61 | 0.02 | 0.804 | Cr 54% |
| 134 | 10.24 to 10.35 | 0.59 | 0.03 | 0.802 | Cr 54% |
| 135 | 10.34 to 10.43 | 0.54 | 0.03 | 0.799 | Cr 57% |
| 136 | 10.43 to 10.52 | 0.50 | 0.02 | 0.796 | Cr 58% |
| 137 | 10.51 to 10.61 | 0.53 | 0.02 | 0.793 | Cr 59% |
| 138 | 10.56 to 10.70 | 0.52 | 0.03 | 0.789 | Cr 60% |
| 139 | 10.70 to 10.79 | 0.49 | 0.03 | 0.787 | Cr 60% |
| 140 | 10.76 to 10.90 | 0.50 | 0.02 | 0.784 | Cr 61% |
| 141 | 10.83 to 10.99 | 0.49 | 0.03 | 0.781 | Cr 61% |
| 142 | 10.93 to 11.04 | 0.49 | 0.02 | 0.778 | Cr 62% |
| 143 | 10.98 to 11.12 | 0.49 | 0.02 | 0.776 | Cr 62% |
| 144 | 11.06 to 11.20 | 0.46 | 0.02 | 0.773 | Cr 62% |
| 145 | 11.15 to 11.29 | 0.46 | 0.02 | 0.770 | Cr 62% |
| 146 | 11.19 to 11.48 | 0.48 | 0.02 | 0.766 | Cr 61% |
| 147 | 11.32 to 11.60 | 0.45 | 0.04 | 0.762 | Cr 62% |
| 148 | 11.46 to 11.94 | 0.47 | 0.02 | 0.755 | Cr 60% |
| 149 | 17.96 to 18.01 | 0.54 | 0.00 | 0.523 | O 79% |
| 150 | 18.03 to 18.06 | 0.56 | 0.00 | 0.521 | O 78% |
| 151 | 18.08 to 18.13 | 0.53 | 0.00 | 0.519 | O 78% |
| 152 | 18.26 to 18.32 | 0.52 | 0.00 | 0.513 | O 79% |
| 153 | 18.94 to 19.05 | 0.41 | 0.02 | 0.488 | O 85% |
| 154 | 19.09 to 19.16 | 0.42 | 0.02 | 0.483 | O 84% |
| 155 | 19.33 to 19.44 | 0.42 | 0.01 | 0.475 | O 83% |
| 156 | 19.42 to 19.78 | 0.42 | 0.01 | 0.468 | O 84% |

#### Expansion to first order

Warming at a fixed cell builds up a thermal pressure, positive in compression, whose slope with temperature is Σ c·γᵢ/V over the modes, where c is a mode's heat capacity. Letting the cell yield turns that into α = S·Σ c·γ/V. At 300 K, Cv = 2.6585 k per atom and V = 20.652 Å³ per atom, so Cv/V = 1.7773 MPa/K.

| Direction | γ, weighted by heat capacity | Thermal pressure's slope (MPa/K) | α (10⁻⁶/K) |
| --- | --- | --- | --- |
| xx | 0.753 | 1.339 | 5.87 |
| yy | 0.889 | 1.580 | 25.29 |
| zz | 0.917 | 1.629 | 30.01 |
| yz | 0.014 | 0.025 | −32.48 |
| xz | −0.066 | −0.117 | 18.40 |
| xy | 0.065 | 0.116 | −13.28 |

The first three add up to a volume coefficient of 61.2×10⁻⁶/K, and the shears are engineering strains. The tensor's principal values are 2.7, 11.3, 47.2×10⁻⁶/K. Zero-point motion alone swells the static cell by 0.83% in volume. The heat capacity at constant pressure adds T·V·α·C·α, which is 0.0414 k per atom at 300 K.

| T (K) | γ = αBV/Cv | α along a (10⁻⁶/K) | along b | along c | α volume | Volume over the static one (%) | Cp (J/(K mol of atoms)) |
| --- | --- | --- | --- | --- | --- | --- | --- |
| 30 | 1.580 | 0.95 | 6.20 | 4.60 | 11.02 | 0.842 | 1.995 |
| 40 | 1.392 | 0.64 | 9.72 | 7.50 | 16.69 | 0.856 | 3.433 |
| 50 | 1.267 | 0.45 | 12.59 | 10.48 | 22.09 | 0.875 | 4.994 |
| 75 | 1.075 | 0.83 | 17.42 | 16.74 | 33.33 | 0.945 | 8.899 |
| 100 | 0.970 | 1.77 | 20.37 | 21.03 | 41.48 | 1.039 | 12.287 |
| 125 | 0.909 | 2.72 | 22.32 | 23.88 | 47.24 | 1.151 | 14.953 |
| 150 | 0.871 | 3.53 | 23.67 | 25.81 | 51.33 | 1.274 | 16.982 |
| 200 | 0.828 | 4.68 | 25.33 | 28.12 | 56.47 | 1.545 | 19.710 |
| 250 | 0.805 | 5.40 | 26.25 | 29.37 | 59.39 | 1.835 | 21.371 |
| 300 | 0.792 | 5.86 | 26.81 | 30.11 | 61.17 | 2.137 | 22.448 |
| 350 | 0.783 | 6.18 | 27.17 | 30.58 | 62.34 | 2.446 | 23.187 |
| 400 | 0.777 | 6.40 | 27.41 | 30.89 | 63.13 | 2.760 | 23.721 |
| 450 | 0.773 | 6.56 | 27.58 | 31.12 | 63.69 | 3.077 | 24.124 |
| 500 | 0.770 | 6.68 | 27.71 | 31.28 | 64.11 | 3.397 | 24.440 |
| 600 | 0.766 | 6.84 | 27.88 | 31.49 | 64.66 | 4.041 | 24.910 |

Under 30 K the mesh is too coarse for the few modes that count. By 700 K the strain from warming has passed 1.7% in the mean or 3% in one direction, and a theory of first order gives no value.

#### The quasi-harmonic approximation over volume

At each of these volumes the cell's shape and the atoms were relaxed in the static potential, and the phonons were calculated again. Energies are in meV per atom, the static one being measured from the static minimum.

| Change (%) | Volume (Å³/atom) | Static energy | Static pressure (GPa) | Lowest mode (THz) | Mean (THz) | Phonons' free energy at 0 K | 300 K | 600 K | 900 K | In the fit |
| --- | --- | --- | --- | --- | --- | --- | --- | --- | --- | --- |
| −3.5 | 19.929 | 2.04 | 0.959 | 0.10 | 7.094 | 44.01 | 2.65 | −110.05 | −261.65 | yes |
| −2.0 | 20.239 | 0.64 | 0.509 | 0.09 | 7.025 | 43.58 | 1.60 | −112.01 | −264.55 | yes |
| −1.0 | 20.446 | 0.15 | 0.242 | 0.08 | 6.981 | 43.31 | 0.93 | −113.28 | −266.43 | yes |
| 0.0 | 20.652 | 0.00 | 0.000 | 0.07 | 6.940 | 43.06 | 0.29 | −114.48 | −268.22 | yes |
| 1.0 | 20.859 | 0.14 | −0.219 | 0.05 | 6.902 | 42.81 | −0.34 | −115.69 | −270.01 | yes |
| 2.0 | 21.065 | 0.55 | −0.415 | 0.03 | 6.865 | 42.59 | −0.93 | −116.79 | −271.64 | yes |
| 3.5 | 21.375 | 1.61 | −0.671 | 0.09i | 6.816 | 42.28 | −1.77 | −118.39 | −274.01 | no |
| 5.0 | 21.685 | 3.12 | −0.886 | 0.19i | 6.771 | 42.00 | −2.56 | −119.90 | −276.25 | no |
| 7.0 | 22.098 | 5.71 | −1.113 | 0.25i | 6.718 | 41.68 | −3.53 | −121.74 | −278.98 | no |
| 9.5 | 22.614 | 9.65 | −1.314 | 0.28i | 6.666 | 41.35 | −4.56 | −123.70 | −281.89 | no |

Modes that are imaginary or under 0.1 THz are left out of the sums, and take their entropy with them. So the fit uses the longest run of volumes round the static one in which a real lowest mode keeps a third of its frequency, the share that is left out changes by under 0.05%, the cell relaxed, and the results lie on smooth curves.

The static energy is fitted by a third-order Birch–Murnaghan curve, which gives the calculated pressures within 0.01 GPa, and the phonons' free energy by a parabola, which misses it at 300 K by at most 0.009 meV per atom. Their sum F is least at the equilibrium volume. There B = V·∂²F/∂V², α = (∂s/∂V)/B with s the entropy, and Cp = Cv + T·V·B·α².

| T (K) | Volume (Å³/atom) | B (GPa) | α volume (10⁻⁶/K) | The same to first order | Cp (J/(K mol of atoms)) |
| --- | --- | --- | --- | --- | --- |
| 0 | 20.8231 | 22.5 | 0.0 | 0.0 | 0.000 |
| 50 | 20.8328 | 22.4 | 22.9 | 22.1 | 5.058 |
| 75 | 20.8478 | 22.2 | 34.4 | 33.3 | 8.974 |
| 100 | 20.8680 | 22.1 | 42.7 | 41.5 | 12.363 |
| 125 | 20.8919 | 21.9 | 48.6 | 47.2 | 15.025 |
| 150 | 20.9186 | 21.7 | 52.8 | 51.3 | 17.048 |
| 200 | 20.9771 | 21.3 | 58.3 | 56.5 | 19.761 |
| 250 | 21.0401 | 20.9 | 61.5 | 59.4 | 21.407 |

By 300 K the least free energy has left the volumes in the fit, and no value is given.

#### Error bars

The first-order calculation was repeated with a supercell of 156 atoms, a mesh of 6×6×4 and strains of ±1.0%. Its lowest mode is 0.47i THz. At 300 K the two runs give the following.

| Run | α along a (10⁻⁶/K) | along b | along c | α volume | γ = αBV/Cv | Static B (GPa) | Cp (J/(K mol of atoms)) | Entropy (J/(K mol of atoms)) |
| --- | --- | --- | --- | --- | --- | --- | --- | --- |
| Main | 5.86 | 26.81 | 30.11 | 61.17 | 0.79 | 23.00 | 22.45 | 28.02 |
| Repeated | 7.17 | 28.60 | 29.33 | 62.96 | 0.82 | 23.05 | 22.45 | 28.01 |

The route over volume ends at 250 K, so the two theories' difference there is carried to 300 K in proportion to the temperature.

| Value | Source | Arithmetic | Change |
| --- | --- | --- | --- |
| Volume expansion, first order (10⁻⁶/K) | supercell, mesh and strain | 62.96 − 61.17 | 1.79 |
| Volume expansion, first order (10⁻⁶/K) | the two theories | (61.51 − 59.39) × 300/250 | 2.54 |
| Grüneisen parameter, αBV/Cv | supercell, mesh and strain | 0.82 − 0.79 | 0.03 |
| Grüneisen parameter, αBV/Cv | the two theories | 2.54 × 0.0129, which is BV/Cv in 10⁶ K | 0.03 |
| Cp (J/(K mol of atoms)) | supercell, mesh and strain | 22.45 − 22.45 | 0.00 |
| Cp (J/(K mol of atoms)) | the expansion's bar | 2 × 3.11/61.17 × 0.34, which is Cp − Cv | 0.03 |
| Vibrational entropy (J/(K mol of atoms)) | supercell, mesh and strain | 28.01 − 28.02 | −0.01 |
| Static bulk modulus (GPa) | supercell, mesh and strain | 23.05 − 23.00 | 0.05 |

A value's bar is the root of the sum of the squares of its changes, and at least one in the last place that is printed.

### The polymorph's values

| At 300 K | Value | Error bar | The bar covers | Spread among orderings |
| --- | --- | --- | --- | --- |
| Volume expansion, first order (10⁻⁶/K) | 65.9 | ±4.4 | supercell, mesh and strain; the two theories | 2.8 |
| Grüneisen parameter, αBV/Cv | 0.89 | ±0.06 | supercell, mesh and strain; the two theories | 0.06 |
| Cp (J/(K mol of atoms)) | 22.58 | ±0.04 | supercell, mesh and strain; the expansion's bar | 0.08 |
| Vibrational entropy (J/(K mol of atoms)) | 28.14 | ±0.01 | supercell, mesh and strain | 0.07 |
| Static bulk modulus (GPa) | 23.9 | ±0.1 | supercell, mesh and strain | 0.5 |
| Cp (J/(g K)) | 0.613 | ±0.001 | supercell, mesh and strain; the expansion's bar | 0.002 |
| Debye temperature of the hot limit, from the mean square frequency (K) | 492 | not calculated | nothing | 0 |

The linear expansion of ordering S20 at 300 K, to first order and in 10⁻⁶/K, is:

| Run | Along a | Along b | Along c | Least principal value | Middle | Greatest |
| --- | --- | --- | --- | --- | --- | --- |
| Main | 20.1 | 49.7 | 6.1 | −38.2 | 8.2 | 97.6 |
| Repeated with other settings | 20.0 | 50.1 | 4.8 | −37.1 | 8.4 | 95.5 |

As a test, six supercells were drawn from the harmonic phonons' own distribution of displacements, with zero-point motion. This is the rms force that the harmonic constants miss in them, as a share of the whole, at the first of 100, 300 and 600 K where it passes 40%. A large share need not shift an element's mean frequency much.

| T (K) | All atoms of ordering S20 | O | Na | Cl | Cr |
| --- | --- | --- | --- | --- | --- |
| 300 | 22% | 17% | 40% | 23% | 22% |

| T (K) | All atoms of ordering F3-7 | O | Na | Cl | Cr |
| --- | --- | --- | --- | --- | --- |
| 300 | 23% | 23% | 44% | 22% | 22% |

Each error bar is the weighted mean of the orderings' own. No bar covers anharmonicity beyond the quasi-harmonic level or the functional's error. The potential has no spins, so magnetic order, its heat capacity and its coupling to the lattice are left out. For Na in ordering S20 40% of the rms force isn't harmonic at 300 K, so that element's motion is rough from there. For Na in ordering F3-7 44% of the rms force isn't harmonic at 300 K, so that element's motion is rough from there. No separate long-range electric term is added to the phonons, so the splitting of longitudinal from transverse optical modes is missing at Γ and rough near it. Values above room temperature assume that the phase survives.

## Thermal conductivity of the lattice of polymorph F3

The phonons here are calculated in the learned interatomic potential that was used for the structure search.

Phonons carry heat in two ways. Each mode travels as a particle until it is scattered, which gives κ = Σ c·v·v·τ/V from its heat capacity c, group velocity v and lifetime τ. Where branches lie closer together than their widths, heat also passes between them like a wave. That second part, the coherence, comes from the terms of the Green–Kubo formula that join two different branches at one wave vector, each weighted by a Lorentzian of their difference in frequency with the sum of their widths. It is negligible in simple crystals, but its share grows with temperature, and it can dominate in large or soft cells. Both need the modes' widths, and so the cubic part of the energy.

Polymorph F3 is an ensemble of orderings. The values are for ordering S20 (P1, 26 atoms) and ordering F3-7 (P1, 52 atoms), which stand for 74% and 25% of its weight at 300 K, each for itself and for any uncalculated orderings that are assigned to it. Its values are their averages with those weights, scaled to add up to one, at every temperature, and a spread is their weighted standard deviation. Each is a periodic ordering, so disorder within a crystal isn't included.

### Ordering S20

The structure (26 atoms in the primitive cell) is at rest in the potential, and its harmonic constants come from a supercell of 260 atoms.

#### How anharmonic it is

Six supercells were drawn at each temperature from the harmonic phonons' own distribution of displacements, with zero-point motion and without modes under 0.3 THz. The measure is the rms of the force that the harmonic constants miss, over the rms of the whole force. Perturbation theory is taken here to be rough where that passes 0.4.

| T (K) | All atoms | O | Na | Cl | Cr |
| --- | --- | --- | --- | --- | --- |
| 100 | 0.175 | 0.174 | 0.240 | 0.177 | 0.171 |
| 300 | 0.222 | 0.174 | 0.403 | 0.229 | 0.218 |
| 600 | 0.302 | 0.268 | 0.494 | 0.301 | 0.291 |

#### Third-order force constants

Each atom of the primitive cell was moved by ±0.03 Å along each axis, together with each atom within 6.20 Å of it, in a supercell of 130 atoms. That took 47,664 supercells. From the force F on a third atom, Φ = −[F(+,+) − F(+,−) − F(−,+) + F(−,−)]/(4h²), where h is the step. The constants were kept for the 34,058 ordered sets of three atoms, the first in the primitive cell, that all lie within that range of one another. They should not depend on the order of the three, and averaging over the orders changed them by 1.61%. They should also sum to zero over any one atom, since moving the whole crystal costs nothing. The cut-off breaks that rule slightly, and restoring it changed them by 0.66%.

#### Widths

A mode decays into two others, or merges with one, at a rate given by the golden rule, and its width is that rate over 2π. The sum runs over a mesh of 224 wave vectors, of which 114 are distinct, with tetrahedra for the conservation of energy. Natural isotopes add a width that doesn't depend on temperature. Widths here are full widths in THz, and a lifetime is τ = 1/(2π × width). These are the optical modes at Γ. The rule fails for a mode that is wider than its frequency, and overstates the isotopes' width in a flat branch. No separate long-range electric term is added to the phonons, so the splitting of longitudinal from transverse optical modes is missing at Γ and rough near it.

| Mode | THz | Width at 100 K | 300 K | 600 K | From isotopes | Lifetime at 300 K (ps) |
| --- | --- | --- | --- | --- | --- | --- |
| 4 | 1.39 | 0.0073 | 0.0270 | 0.0554 | 0.0001 | 5.88 |
| 5 | 1.55 | 0.0096 | 0.0354 | 0.0726 | 0.0001 | 4.48 |
| 6 | 1.60 | 0.0058 | 0.0217 | 0.0447 | 0.0001 | 7.30 |
| 7 | 1.70 | 0.0155 | 0.0553 | 0.1129 | 0.0001 | 2.87 |
| 8 | 2.28 | 0.0645 | 0.2245 | 0.4560 | 0.0001 | 0.709 |
| 9 | 2.43 | 0.0446 | 0.1599 | 0.3261 | 0.0003 | 0.994 |
| 10 | 2.83 | 0.0196 | 0.0737 | 0.1513 | 0.0006 | 2.14 |
| 11 | 3.00 | 0.0152 | 0.0543 | 0.1111 | 0.0005 | 2.90 |
| 12 | 3.16 | 0.0298 | 0.1095 | 0.2243 | 0.0023 | 1.42 |
| 13 | 3.33 | 0.0199 | 0.0713 | 0.1459 | 0.0036 | 2.13 |
| 14 | 3.40 | 0.0173 | 0.0633 | 0.1298 | 0.0022 | 2.43 |
| 15 | 3.49 | 0.0161 | 0.0580 | 0.1189 | 0.0037 | 2.58 |
| 16 | 3.59 | 0.0269 | 0.0896 | 0.1820 | 0.0011 | 1.75 |
| 17 | 3.63 | 0.0222 | 0.0782 | 0.1598 | 0.0032 | 1.95 |
| 18 | 3.65 | 0.0294 | 0.1023 | 0.2087 | 0.0037 | 1.50 |
| 19 | 3.91 | 0.0538 | 0.1846 | 0.3756 | 0.0021 | 0.853 |
| 20 | 3.97 | 0.0304 | 0.0993 | 0.2012 | 0.0017 | 1.58 |
| 21 | 4.05 | 0.0226 | 0.0828 | 0.1701 | 0.0028 | 1.86 |
| 22 | 4.19 | 0.0478 | 0.1537 | 0.3108 | 0.0045 | 1.01 |
| 23 | 4.35 | 0.0237 | 0.0812 | 0.1655 | 0.0117 | 1.71 |
| 24 | 4.43 | 0.0430 | 0.1429 | 0.2899 | 0.0081 | 1.05 |
| 25 | 4.56 | 0.0326 | 0.1049 | 0.2120 | 0.0039 | 1.46 |
| 26 | 4.65 | 0.0239 | 0.0787 | 0.1597 | 0.0035 | 1.94 |
| 27 | 4.89 | 0.0455 | 0.1438 | 0.2902 | 0.0040 | 1.08 |
| 28 | 5.02 | 0.0228 | 0.0738 | 0.1493 | 0.0042 | 2.04 |
| 29 | 5.15 | 0.0146 | 0.0471 | 0.0953 | 0.0014 | 3.28 |
| 30 | 5.24 | 0.0230 | 0.0739 | 0.1495 | 0.0046 | 2.03 |
| 31 | 5.37 | 0.0182 | 0.0573 | 0.1156 | 0.0032 | 2.63 |
| 32 | 5.46 | 0.0287 | 0.0879 | 0.1769 | 0.0037 | 1.74 |
| 33 | 5.52 | 0.0252 | 0.0763 | 0.1533 | 0.0029 | 2.01 |
| 34 | 5.64 | 0.0320 | 0.1023 | 0.2067 | 0.0006 | 1.55 |
| 35 | 5.90 | 0.0456 | 0.1402 | 0.2822 | 0.0016 | 1.12 |
| 36 | 6.05 | 0.0331 | 0.1023 | 0.2061 | 0.0031 | 1.51 |
| 37 | 6.26 | 0.0277 | 0.0820 | 0.1643 | 0.0035 | 1.86 |
| 38 | 6.34 | 0.0482 | 0.1403 | 0.2807 | 0.0043 | 1.10 |
| 39 | 6.76 | 0.0587 | 0.1750 | 0.3510 | 0.0242 | 0.799 |
| 40 | 6.86 | 0.0407 | 0.1238 | 0.2489 | 0.0261 | 1.06 |
| 41 | 7.04 | 0.0267 | 0.0837 | 0.1691 | 0.0219 | 1.51 |
| 42 | 7.06 | 0.0390 | 0.1168 | 0.2345 | 0.0002 | 1.36 |
| 43 | 7.24 | 0.0327 | 0.1002 | 0.2022 | 0.0904 | 0.835 |
| 44 | 7.33 | 0.0335 | 0.1003 | 0.2018 | 0.0839 | 0.864 |
| 45 | 7.38 | 0.0275 | 0.0851 | 0.1723 | 0.0139 | 1.61 |
| 46 | 7.45 | 0.0296 | 0.0886 | 0.1785 | 0.0037 | 1.72 |
| 47 | 7.55 | 0.0295 | 0.0885 | 0.1785 | 0.0109 | 1.60 |
| 48 | 7.56 | 0.0295 | 0.0872 | 0.1762 | 0.0134 | 1.58 |
| 49 | 7.70 | 0.0308 | 0.0874 | 0.1748 | 0.0056 | 1.71 |
| 50 | 7.82 | 0.0281 | 0.0815 | 0.1637 | 0.0436 | 1.27 |
| 51 | 7.96 | 0.0462 | 0.1277 | 0.2553 | 0.0022 | 1.23 |
| 52 | 8.13 | 0.0824 | 0.2208 | 0.4418 | 0.0151 | 0.675 |
| 53 | 8.26 | 0.0541 | 0.1413 | 0.2810 | 0.0308 | 0.925 |
| 54 | 8.35 | 0.0415 | 0.1085 | 0.2149 | 0.0815 | 0.838 |
| 55 | 8.41 | 0.0426 | 0.1255 | 0.2571 | 0.0416 | 0.953 |
| 56 | 8.47 | 0.0561 | 0.1688 | 0.3492 | 0.0593 | 0.698 |
| 57 | 8.79 | 0.0239 | 0.0720 | 0.1467 | 0.0058 | 2.05 |
| 58 | 8.94 | 0.0288 | 0.0779 | 0.1549 | 0.0619 | 1.14 |
| 59 | 8.98 | 0.0265 | 0.0691 | 0.1364 | 0.0608 | 1.23 |
| 60 | 9.06 | 0.0352 | 0.0940 | 0.1872 | 0.0000 | 1.69 |
| 61 | 9.14 | 0.0299 | 0.0789 | 0.1573 | 0.0155 | 1.69 |
| 62 | 9.25 | 0.0298 | 0.0850 | 0.1720 | 0.0566 | 1.12 |
| 63 | 9.31 | 0.0339 | 0.0904 | 0.1804 | 0.0072 | 1.63 |
| 64 | 9.52 | 0.0353 | 0.1072 | 0.2223 | 0.0033 | 1.44 |
| 65 | 9.84 | 0.0533 | 0.1327 | 0.2613 | 0.0330 | 0.961 |
| 66 | 10.06 | 0.0274 | 0.0695 | 0.1368 | 0.0384 | 1.47 |
| 67 | 10.19 | 0.0516 | 0.1364 | 0.2741 | 0.0094 | 1.09 |
| 68 | 10.33 | 0.0416 | 0.1213 | 0.2505 | 0.0052 | 1.26 |
| 69 | 10.66 | 0.0428 | 0.1203 | 0.2466 | 0.0172 | 1.16 |
| 70 | 10.84 | 0.0398 | 0.0971 | 0.1913 | 0.0160 | 1.41 |
| 71 | 10.89 | 0.0435 | 0.1031 | 0.2016 | 0.0249 | 1.24 |
| 72 | 11.14 | 0.0434 | 0.1010 | 0.1962 | 0.0123 | 1.40 |
| 73 | 11.40 | 0.0429 | 0.0981 | 0.1902 | 0.0087 | 1.49 |
| 74 | 11.42 | 0.0403 | 0.0945 | 0.1844 | 0.0187 | 1.41 |
| 75 | 18.02 | 0.1417 | 0.2276 | 0.4083 | 0.0679 | 0.539 |
| 76 | 18.15 | 0.1524 | 0.2426 | 0.4341 | 0.1325 | 0.424 |
| 77 | 19.10 | 0.0412 | 0.0645 | 0.1146 | 0.0529 | 1.36 |
| 78 | 19.60 | 0.0529 | 0.0825 | 0.1462 | 0.0203 | 1.55 |

Over the whole mesh at 300 K, with the branches numbered by frequency and the means weighted by heat capacity:

| Branch | Mean THz | Heat capacity (kJ/(m³ K)) | Mean speed (km/s) | Mean width (THz) | Particle conductivity (mW/(m K)) |
| --- | --- | --- | --- | --- | --- |
| 1 | 1.13 | 25.4 | 1.910 | 0.0253 | 269.3 |
| 2 | 1.38 | 25.3 | 1.828 | 0.0317 | 370.3 |
| 3 | 1.58 | 25.3 | 1.536 | 0.0376 | 245.3 |
| 4 | 1.75 | 25.4 | 1.195 | 0.0472 | 98.9 |
| 5 | 1.92 | 25.4 | 1.203 | 0.0659 | 97.3 |
| 6 | 2.04 | 25.3 | 0.893 | 0.0735 | 36.9 |
| 7 | 2.17 | 25.3 | 0.913 | 0.0825 | 31.6 |
| 8 | 2.37 | 25.2 | 0.771 | 0.1099 | 25.6 |
| 9 | 2.56 | 25.2 | 0.851 | 0.0892 | 22.3 |
| 10 | 2.76 | 25.1 | 1.330 | 0.0619 | 61.4 |
| 11 | 2.94 | 25.1 | 0.985 | 0.0704 | 26.6 |
| 12 | 3.16 | 25.0 | 0.598 | 0.0948 | 9.8 |
| 13 | 3.24 | 25.0 | 0.515 | 0.0884 | 7.2 |
| 14 | 3.35 | 25.0 | 0.480 | 0.0818 | 5.7 |
| 15 | 3.47 | 24.9 | 0.460 | 0.0732 | 6.4 |
| 16 | 3.55 | 24.9 | 0.442 | 0.0806 | 4.7 |
| 17 | 3.67 | 24.8 | 0.454 | 0.0978 | 3.8 |
| 18 | 3.78 | 24.8 | 0.681 | 0.1089 | 8.4 |
| 19 | 3.92 | 24.7 | 0.519 | 0.1047 | 5.1 |
| 20 | 4.03 | 24.7 | 0.540 | 0.0991 | 7.0 |
| 21 | 4.12 | 24.6 | 0.363 | 0.1140 | 2.1 |
| 22 | 4.21 | 24.6 | 0.348 | 0.1256 | 2.2 |
| 23 | 4.30 | 24.6 | 0.289 | 0.1229 | 1.9 |
| 24 | 4.38 | 24.5 | 0.355 | 0.1198 | 2.3 |
| 25 | 4.46 | 24.5 | 0.399 | 0.1410 | 2.1 |
| 26 | 4.56 | 24.4 | 0.471 | 0.1244 | 3.9 |
| 27 | 4.70 | 24.4 | 0.448 | 0.1191 | 3.0 |
| 28 | 4.81 | 24.3 | 0.444 | 0.1075 | 3.6 |
| 29 | 4.96 | 24.3 | 0.796 | 0.1193 | 10.2 |
| 30 | 5.13 | 24.2 | 0.893 | 0.0907 | 16.9 |
| 31 | 5.25 | 24.1 | 0.767 | 0.0993 | 11.3 |
| 32 | 5.37 | 24.0 | 0.749 | 0.0875 | 9.9 |
| 33 | 5.51 | 24.0 | 0.586 | 0.0922 | 6.0 |
| 34 | 5.67 | 23.9 | 0.642 | 0.0896 | 7.6 |
| 35 | 5.90 | 23.7 | 0.672 | 0.1033 | 6.7 |
| 36 | 6.05 | 23.7 | 0.686 | 0.1064 | 6.9 |
| 37 | 6.25 | 23.5 | 0.511 | 0.1413 | 2.9 |
| 38 | 6.39 | 23.4 | 0.421 | 0.1573 | 1.7 |
| 39 | 6.72 | 23.2 | 0.374 | 0.1705 | 1.3 |
| 40 | 6.83 | 23.2 | 0.365 | 0.1557 | 1.3 |
| 41 | 7.01 | 23.0 | 0.229 | 0.1433 | 0.6 |
| 42 | 7.13 | 23.0 | 0.211 | 0.1361 | 0.5 |
| 43 | 7.24 | 22.9 | 0.099 | 0.1612 | 0.1 |
| 44 | 7.33 | 22.8 | 0.124 | 0.1494 | 0.2 |
| 45 | 7.42 | 22.8 | 0.193 | 0.1283 | 0.4 |
| 46 | 7.55 | 22.7 | 0.249 | 0.1207 | 0.8 |
| 47 | 7.62 | 22.6 | 0.218 | 0.1148 | 0.6 |
| 48 | 7.68 | 22.6 | 0.282 | 0.1250 | 0.9 |
| 49 | 7.78 | 22.5 | 0.183 | 0.1323 | 0.4 |
| 50 | 7.84 | 22.5 | 0.166 | 0.1378 | 0.3 |
| 51 | 7.93 | 22.4 | 0.182 | 0.1539 | 0.3 |
| 52 | 8.07 | 22.3 | 0.173 | 0.1906 | 0.2 |
| 53 | 8.23 | 22.2 | 0.093 | 0.2521 | 0.0 |
| 54 | 8.36 | 22.1 | 0.136 | 0.1803 | 0.2 |
| 55 | 8.42 | 22.0 | 0.116 | 0.1618 | 0.1 |
| 56 | 8.47 | 22.0 | 0.121 | 0.1709 | 0.1 |
| 57 | 8.74 | 21.8 | 0.126 | 0.1020 | 0.2 |
| 58 | 8.93 | 21.6 | 0.106 | 0.1349 | 0.1 |
| 59 | 8.98 | 21.6 | 0.113 | 0.1478 | 0.1 |
| 60 | 9.12 | 21.5 | 0.141 | 0.1262 | 0.2 |
| 61 | 9.20 | 21.4 | 0.209 | 0.1143 | 0.6 |
| 62 | 9.39 | 21.2 | 0.370 | 0.1334 | 1.6 |
| 63 | 9.48 | 21.2 | 0.369 | 0.1261 | 1.5 |
| 64 | 9.64 | 21.0 | 0.333 | 0.1688 | 0.9 |
| 65 | 9.84 | 20.9 | 0.228 | 0.1616 | 0.5 |
| 66 | 10.03 | 20.7 | 0.251 | 0.1206 | 0.7 |
| 67 | 10.21 | 20.6 | 0.443 | 0.1281 | 2.2 |
| 68 | 10.45 | 20.3 | 0.429 | 0.1128 | 2.2 |
| 69 | 10.66 | 20.2 | 0.403 | 0.1067 | 2.1 |
| 70 | 10.81 | 20.0 | 0.533 | 0.1078 | 3.2 |
| 71 | 10.95 | 19.9 | 0.372 | 0.1102 | 1.8 |
| 72 | 11.18 | 19.7 | 0.428 | 0.1123 | 2.1 |
| 73 | 11.35 | 19.6 | 0.364 | 0.1278 | 1.4 |
| 74 | 11.57 | 19.4 | 0.585 | 0.1267 | 4.1 |
| 75 | 17.98 | 13.4 | 0.093 | 0.3803 | 0.0 |
| 76 | 18.14 | 13.2 | 0.145 | 0.3849 | 0.0 |
| 77 | 19.13 | 12.3 | 0.259 | 0.1567 | 0.3 |
| 78 | 19.43 | 12.1 | 0.569 | 0.0977 | 2.4 |

The heat capacity comes to 1.77 MJ/(m³ K), and the last column to 1.48 W/(m K). The mean mode moves at 0.51 km/s and has a width of 0.12 THz, against a mean spacing between branches of 19.66/78 = 0.25 THz. Weighted by the particle conductivity, the median speed is 2.38 km/s, the median lifetime 6.4 ps and the median mean free path 16 nm.

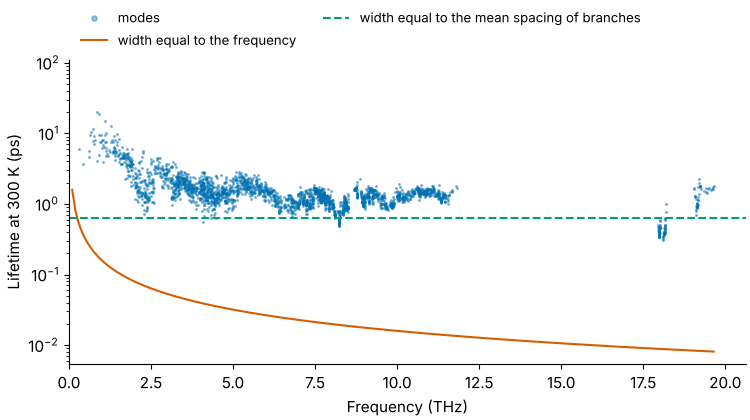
The lifetimes at 300 K of 2,500 modes of ordering S20, picked at random from the mesh's distinct wave vectors. Modes below the dashed line overlap their neighbours, as do some above it where branches crowd. Below the solid line a mode would hardly oscillate, and none of those drawn lies there.

#### The conductivity

Conductivities are in W/(m K). x, y and z are the Cartesian axes in which the conventional cell's unit vectors are a = (1.000, 0.000, 0.000), b = (0.157, 0.988, 0.000), c = (0.141, 0.033, 0.989).

| T (K) | xx | yy | zz | yz | xz | xy | Mean as particles | Mean between branches | Mean in total | Width ÷ frequency, capped at 100%, mean by heat capacity |
| --- | --- | --- | --- | --- | --- | --- | --- | --- | --- | --- |
| 50 | 18.639 | 7.588 | 11.526 | 4.726 | 0.378 | −0.379 | 12.554 | 0.030 | 12.584 | 0.3% |
| 100 | 7.387 | 2.983 | 4.765 | 2.024 | 0.106 | −0.134 | 4.928 | 0.117 | 5.045 | 0.7% |
| 150 | 4.729 | 1.925 | 3.143 | 1.349 | 0.059 | −0.078 | 3.080 | 0.186 | 3.266 | 1.0% |
| 200 | 3.571 | 1.467 | 2.433 | 1.049 | 0.041 | −0.055 | 2.256 | 0.234 | 2.490 | 1.3% |
| 300 | 2.505 | 1.045 | 1.778 | 0.769 | 0.025 | −0.035 | 1.482 | 0.295 | 1.776 | 1.9% |
| 400 | 1.998 | 0.846 | 1.468 | 0.633 | 0.017 | −0.025 | 1.107 | 0.330 | 1.437 | 2.5% |
| 500 | 1.699 | 0.730 | 1.285 | 0.552 | 0.013 | −0.019 | 0.884 | 0.354 | 1.238 | 3.2% |
| 600 | 1.501 | 0.655 | 1.163 | 0.496 | 0.010 | −0.015 | 0.737 | 0.369 | 1.106 | 3.8% |
| 750 | 1.303 | 0.580 | 1.041 | 0.439 | 0.007 | −0.011 | 0.589 | 0.385 | 0.975 | 4.7% |
| 900 | 1.171 | 0.532 | 0.959 | 0.398 | 0.005 | −0.009 | 0.491 | 0.396 | 0.887 | 5.6% |

At 300 K the principal values are 0.559, 2.26 and 2.51, and the terms between branches give 17% of the mean. From 300 to 600 K the mean goes as T to the power −0.68, where particles with a classical heat capacity would give −1. The value at 50 K hangs on few modes, and is the least sure.

With the heat capacity C, the mean conductivity gives the diffusivity κ/C, which sets how fast a change of temperature spreads, and the effusivity √(κC), which sets how much heat a surface takes up.

| T (K) | κ (W/(m K)) | C (MJ/(m³ K)) | Diffusivity (mm²/s) | Effusivity (W √s/(m² K)) |
| --- | --- | --- | --- | --- |
| 100 | 5.05 | 0.982 | 5.14 | 2230 |
| 300 | 1.78 | 1.77 | 1.01 | 1770 |
| 600 | 1.11 | 1.93 | 0.574 | 1460 |

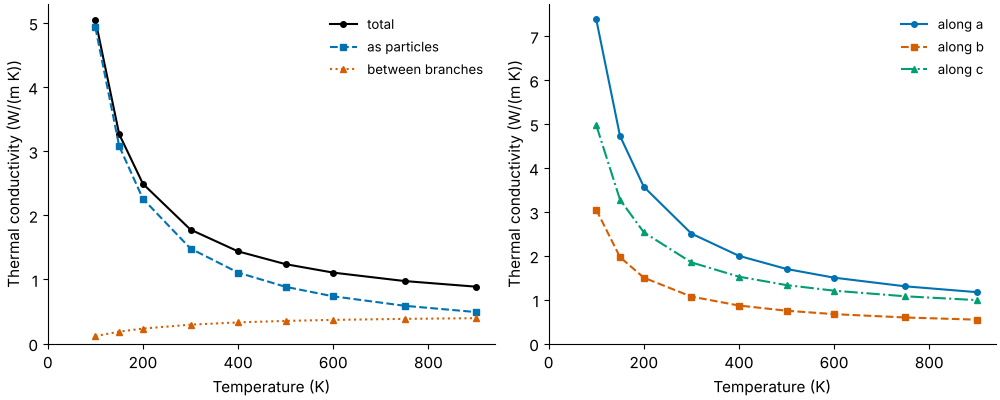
The lattice's thermal conductivity of ordering S20, from the first run (on a mesh, with Lorentzian lines), as the mean over directions with its two parts (left), and in total along the conventional cell's axes (right).

#### Which phonons carry it

| Frequency (THz) | Particle conductivity at 300 K (mW/(m K)) |
| --- | --- |
| 0.00 to 0.98 | 393.8 |
| 0.98 to 1.97 | 685.2 |
| 1.97 to 2.95 | 189.5 |
| 2.95 to 3.93 | 67.1 |
| 3.93 to 4.91 | 30.2 |
| 4.91 to 5.90 | 65.4 |
| 5.90 to 6.88 | 16.2 |
| 6.88 to 7.86 | 4.8 |
| 7.86 to 8.85 | 1.3 |
| 8.85 to 9.83 | 5.2 |
| 9.83 to 10.81 | 9.3 |
| 10.81 to 11.79 | 10.4 |
| 11.79 to 12.78 | 0.5 |
| 12.78 to 13.76 | 0.0 |
| 13.76 to 14.74 | 0.0 |
| 14.74 to 15.73 | 0.0 |
| 15.73 to 16.71 | 0.0 |
| 16.71 to 17.69 | 0.0 |
| 17.69 to 18.67 | 0.1 |
| 18.67 to 19.66 | 2.7 |

| Mean free path up to (nm) | Share of the particle conductivity |
| --- | --- |
| 0.24 | 0.2% |
| 0.48 | 1.1% |
| 0.96 | 4.0% |
| 1.9 | 9.6% |
| 3.9 | 17.5% |
| 7.7 | 28.0% |
| 15 | 48.3% |
| 31 | 69.2% |
| 62 | 87.2% |
| 124 | 98.3% |

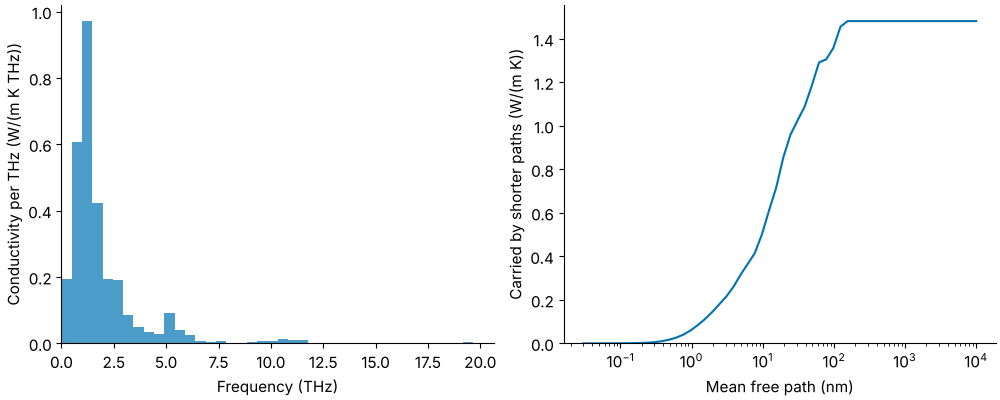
Which phonons of ordering S20 carry the particle part of the conductivity at 300 K, by frequency (left) and accumulated over mean free path (right). Half of it comes from under 1.3 THz, and half from paths shorter than 16 nm.

Walls a distance L apart add a rate of about v/L to each mode. This is the mean conductivity with them, taking the terms between branches as unchanged, beside that of an isotopically pure crystal.

| T (K) | Large crystal | L = 10 nm | L = 30 nm | L = 100 nm | L = 1,000 nm | No isotopes |
| --- | --- | --- | --- | --- | --- | --- |
| 100 | 5.05 | 1.06 | 1.86 | 2.97 | 4.57 | 5.13 |
| 300 | 1.78 | 0.925 | 1.22 | 1.50 | 1.74 | 1.79 |
| 600 | 1.11 | 0.784 | 0.922 | 1.03 | 1.10 | 1.11 |

#### Convergence

At 300 K, as means over directions in W/(m K):

| Run | Wave vectors | Range of the constants (Å) | As particles | Between branches | Total |
| --- | --- | --- | --- | --- | --- |
| Main | 224 | 6.20 | 1.482 | 0.295 | 1.776 |
| Coarser mesh | 90 | 6.20 | 1.387 | 0.286 | 1.673 |
| Coarser mesh and shorter range | 90 | 5.09 | 1.298 | 0.290 | 1.588 |

The runs' differences give an error bar on the mean at 300 K. Where the finer mesh gives more, what a mesh misses is taken to go as its spacing.

| Source | Arithmetic | Change (W/(m K)) |
| --- | --- | --- |
| Mesh, carried on to an endless one | (1.776 − 1.673)/(∛(224/90) − 1) | 0.290 |
| Range of the constants | 1.588 − 1.673 | −0.085 |

The root of the sum of their squares is 0.302 W/(m K).

A finite mesh misses the longest sound waves, and relaxation times treat collisions that keep the crystal momentum as if they resisted the flow. Both tend to make the value too low, and leaving out four-phonon scattering and defects makes it too high.

### Ordering F3-7

The structure (52 atoms in the primitive cell) is at rest in the potential, and its harmonic constants come from a supercell of 312 atoms.

#### How anharmonic it is

Six supercells were drawn at each temperature from the harmonic phonons' own distribution of displacements, with zero-point motion and without modes under 0.3 THz. The measure is the rms of the force that the harmonic constants miss, over the rms of the whole force. Perturbation theory is taken here to be rough where that passes 0.4.

| T (K) | All atoms | O | Na | Cl | Cr |
| --- | --- | --- | --- | --- | --- |
| 100 | 0.174 | 0.186 | 0.277 | 0.173 | 0.165 |
| 300 | 0.230 | 0.228 | 0.441 | 0.221 | 0.222 |
| 600 | 0.310 | 0.242 | 0.561 | 0.314 | 0.294 |

#### Third-order force constants

Each atom of the primitive cell was moved by ±0.03 Å along each axis, together with each atom within 5.76 Å of it, in a supercell of 156 atoms. That took 68,400 supercells. From the force F on a third atom, Φ = −[F(+,+) − F(+,−) − F(−,+) + F(−,−)]/(4h²), where h is the step. The constants were kept for the 33,604 ordered sets of three atoms, the first in the primitive cell, that all lie within that range of one another. They should not depend on the order of the three, and averaging over the orders changed them by 0.86%. They should also sum to zero over any one atom, since moving the whole crystal costs nothing. The cut-off breaks that rule slightly, and restoring it changed them by 0.77%.

#### Widths

A mode decays into two others, or merges with one, at a rate given by the golden rule, and its width is that rate over 2π. The sum runs over a mesh of 75 wave vectors, of which 38 are distinct, with tetrahedra for the conservation of energy. Natural isotopes add a width that doesn't depend on temperature. Widths here are full widths in THz, and a lifetime is τ = 1/(2π × width). These are the optical modes at Γ. The rule fails for a mode that is wider than its frequency, and overstates the isotopes' width in a flat branch. No separate long-range electric term is added to the phonons, so the splitting of longitudinal from transverse optical modes is missing at Γ and rough near it.

| Mode | THz | Width at 100 K | 300 K | 600 K | From isotopes | Lifetime at 300 K (ps) |
| --- | --- | --- | --- | --- | --- | --- |
| 4 | 1.34 | 0.0059 | 0.0230 | 0.0476 | 0.0001 | 6.88 |
| 5 | 1.41 | 0.0092 | 0.0357 | 0.0736 | 0.0001 | 4.44 |
| 6 | 1.63 | 0.0079 | 0.0296 | 0.0607 | 0.0001 | 5.36 |
| 7 | 1.69 | 0.0071 | 0.0267 | 0.0547 | 0.0001 | 5.94 |
| 8 | 1.83 | 0.0142 | 0.0538 | 0.1103 | 0.0002 | 2.95 |
| 9 | 1.90 | 0.0084 | 0.0323 | 0.0666 | 0.0003 | 4.88 |
| 10 | 1.99 | 0.0135 | 0.0504 | 0.1034 | 0.0004 | 3.13 |
| 11 | 2.11 | 0.0163 | 0.0608 | 0.1248 | 0.0002 | 2.61 |
| 12 | 2.25 | 0.0174 | 0.0645 | 0.1322 | 0.0001 | 2.46 |
| 13 | 2.39 | 0.0153 | 0.0567 | 0.1163 | 0.0003 | 2.79 |
| 14 | 2.42 | 0.0230 | 0.0838 | 0.1714 | 0.0002 | 1.89 |
| 15 | 2.58 | 0.0160 | 0.0611 | 0.1257 | 0.0003 | 2.59 |
| 16 | 2.60 | 0.0319 | 0.1173 | 0.2402 | 0.0003 | 1.35 |
| 17 | 2.68 | 0.0101 | 0.0390 | 0.0804 | 0.0004 | 4.04 |
| 18 | 2.79 | 0.0302 | 0.1106 | 0.2262 | 0.0004 | 1.43 |
| 19 | 2.88 | 0.0194 | 0.0735 | 0.1510 | 0.0003 | 2.16 |
| 20 | 2.92 | 0.0274 | 0.1015 | 0.2081 | 0.0005 | 1.56 |
| 21 | 2.98 | 0.0249 | 0.0935 | 0.1921 | 0.0008 | 1.69 |
| 22 | 3.02 | 0.0354 | 0.1305 | 0.2673 | 0.0003 | 1.22 |
| 23 | 3.14 | 0.0340 | 0.1275 | 0.2618 | 0.0010 | 1.24 |
| 24 | 3.15 | 0.0282 | 0.1026 | 0.2099 | 0.0003 | 1.55 |
| 25 | 3.22 | 0.0252 | 0.0971 | 0.2001 | 0.0010 | 1.62 |
| 26 | 3.25 | 0.0174 | 0.0643 | 0.1318 | 0.0013 | 2.43 |
| 27 | 3.38 | 0.0281 | 0.1028 | 0.2105 | 0.0019 | 1.52 |
| 28 | 3.42 | 0.0188 | 0.0719 | 0.1482 | 0.0031 | 2.12 |
| 29 | 3.45 | 0.0196 | 0.0736 | 0.1511 | 0.0023 | 2.10 |
| 30 | 3.52 | 0.0235 | 0.0874 | 0.1794 | 0.0040 | 1.74 |
| 31 | 3.58 | 0.0199 | 0.0764 | 0.1575 | 0.0024 | 2.02 |
| 32 | 3.66 | 0.0190 | 0.0725 | 0.1494 | 0.0052 | 2.05 |
| 33 | 3.72 | 0.0274 | 0.0976 | 0.1994 | 0.0048 | 1.55 |
| 34 | 3.80 | 0.0305 | 0.1070 | 0.2183 | 0.0025 | 1.45 |
| 35 | 3.82 | 0.0202 | 0.0757 | 0.1555 | 0.0031 | 2.02 |
| 36 | 3.93 | 0.0202 | 0.0729 | 0.1492 | 0.0053 | 2.04 |
| 37 | 3.95 | 0.0358 | 0.1242 | 0.2530 | 0.0035 | 1.25 |
| 38 | 4.08 | 0.0259 | 0.0916 | 0.1871 | 0.0083 | 1.59 |
| 39 | 4.10 | 0.0258 | 0.0915 | 0.1869 | 0.0068 | 1.62 |
| 40 | 4.16 | 0.0211 | 0.0756 | 0.1546 | 0.0087 | 1.89 |
| 41 | 4.18 | 0.0251 | 0.0898 | 0.1837 | 0.0059 | 1.66 |
| 42 | 4.26 | 0.0301 | 0.1016 | 0.2064 | 0.0070 | 1.47 |
| 43 | 4.28 | 0.0184 | 0.0659 | 0.1347 | 0.0075 | 2.17 |
| 44 | 4.30 | 0.0353 | 0.1160 | 0.2351 | 0.0050 | 1.31 |
| 45 | 4.35 | 0.0174 | 0.0650 | 0.1337 | 0.0042 | 2.30 |
| 46 | 4.43 | 0.0218 | 0.0734 | 0.1492 | 0.0044 | 2.04 |
| 47 | 4.44 | 0.0226 | 0.0754 | 0.1532 | 0.0039 | 2.01 |
| 48 | 4.51 | 0.0254 | 0.0843 | 0.1711 | 0.0028 | 1.83 |
| 49 | 4.53 | 0.0269 | 0.0909 | 0.1849 | 0.0025 | 1.70 |
| 50 | 4.59 | 0.0348 | 0.1138 | 0.2305 | 0.0037 | 1.35 |
| 51 | 4.64 | 0.0287 | 0.0955 | 0.1938 | 0.0011 | 1.65 |
| 52 | 4.70 | 0.0328 | 0.1101 | 0.2238 | 0.0026 | 1.41 |
| 53 | 4.71 | 0.0317 | 0.1044 | 0.2116 | 0.0027 | 1.49 |
| 54 | 4.85 | 0.0553 | 0.1749 | 0.3530 | 0.0029 | 0.895 |
| 55 | 4.90 | 0.0331 | 0.1011 | 0.2033 | 0.0040 | 1.51 |
| 56 | 4.92 | 0.0390 | 0.1241 | 0.2506 | 0.0031 | 1.25 |
| 57 | 5.03 | 0.0239 | 0.0768 | 0.1553 | 0.0029 | 2.00 |
| 58 | 5.11 | 0.0411 | 0.1295 | 0.2613 | 0.0059 | 1.17 |
| 59 | 5.16 | 0.0239 | 0.0756 | 0.1527 | 0.0024 | 2.04 |
| 60 | 5.17 | 0.0202 | 0.0656 | 0.1328 | 0.0015 | 2.37 |
| 61 | 5.25 | 0.0243 | 0.0789 | 0.1598 | 0.0043 | 1.91 |
| 62 | 5.30 | 0.0304 | 0.0971 | 0.1964 | 0.0025 | 1.60 |
| 63 | 5.31 | 0.0390 | 0.1184 | 0.2379 | 0.0038 | 1.30 |
| 64 | 5.37 | 0.0386 | 0.1178 | 0.2369 | 0.0027 | 1.32 |
| 65 | 5.49 | 0.0376 | 0.1149 | 0.2311 | 0.0041 | 1.34 |
| 66 | 5.51 | 0.0325 | 0.1015 | 0.2046 | 0.0044 | 1.50 |
| 67 | 5.57 | 0.0376 | 0.1159 | 0.2334 | 0.0035 | 1.33 |
| 68 | 5.60 | 0.0549 | 0.1612 | 0.3225 | 0.0040 | 0.964 |
| 69 | 5.68 | 0.0675 | 0.2007 | 0.4022 | 0.0050 | 0.774 |
| 70 | 6.11 | 0.0316 | 0.0944 | 0.1895 | 0.0040 | 1.62 |
| 71 | 6.15 | 0.0464 | 0.1353 | 0.2708 | 0.0010 | 1.17 |
| 72 | 6.22 | 0.0786 | 0.2221 | 0.4425 | 0.0036 | 0.705 |
| 73 | 6.34 | 0.0866 | 0.2434 | 0.4847 | 0.0036 | 0.644 |
| 74 | 6.37 | 0.0662 | 0.1841 | 0.3664 | 0.0041 | 0.846 |
| 75 | 6.45 | 0.0624 | 0.1791 | 0.3577 | 0.0042 | 0.868 |
| 76 | 6.49 | 0.0579 | 0.1649 | 0.3292 | 0.0044 | 0.940 |
| 77 | 6.64 | 0.0660 | 0.1904 | 0.3807 | 0.0228 | 0.746 |
| 78 | 6.77 | 0.0495 | 0.1414 | 0.2822 | 0.0225 | 0.971 |
| 79 | 6.80 | 0.0448 | 0.1298 | 0.2598 | 0.0601 | 0.838 |
| 80 | 6.87 | 0.0490 | 0.1416 | 0.2830 | 0.0000 | 1.12 |
| 81 | 6.96 | 0.0353 | 0.1097 | 0.2215 | 0.1868 | 0.537 |
| 82 | 7.07 | 0.0306 | 0.0962 | 0.1946 | 0.0974 | 0.822 |
| 83 | 7.09 | 0.0393 | 0.1154 | 0.2318 | 0.0476 | 0.976 |
| 84 | 7.13 | 0.0425 | 0.1243 | 0.2496 | 0.0200 | 1.10 |
| 85 | 7.16 | 0.0267 | 0.0828 | 0.1671 | 0.0509 | 1.19 |
| 86 | 7.24 | 0.0341 | 0.1036 | 0.2093 | 0.0593 | 0.977 |
| 87 | 7.30 | 0.0267 | 0.0830 | 0.1678 | 0.0435 | 1.26 |
| 88 | 7.33 | 0.0302 | 0.0919 | 0.1850 | 0.0017 | 1.70 |
| 89 | 7.36 | 0.0387 | 0.1128 | 0.2259 | 0.0249 | 1.16 |
| 90 | 7.44 | 0.0348 | 0.1011 | 0.2026 | 0.0729 | 0.915 |
| 91 | 7.46 | 0.0329 | 0.0962 | 0.1932 | 0.0032 | 1.60 |
| 92 | 7.52 | 0.0323 | 0.0949 | 0.1905 | 0.0008 | 1.66 |
| 93 | 7.59 | 0.0374 | 0.1071 | 0.2146 | 0.0380 | 1.10 |
| 94 | 7.63 | 0.0321 | 0.0939 | 0.1894 | 0.0874 | 0.878 |
| 95 | 7.69 | 0.0380 | 0.1076 | 0.2150 | 0.0025 | 1.45 |
| 96 | 7.71 | 0.0424 | 0.1179 | 0.2356 | 0.0212 | 1.14 |
| 97 | 7.75 | 0.0345 | 0.0974 | 0.1950 | 0.0159 | 1.40 |
| 98 | 7.79 | 0.0466 | 0.1288 | 0.2569 | 0.0258 | 1.03 |
| 99 | 7.86 | 0.0395 | 0.1103 | 0.2203 | 0.0507 | 0.989 |
| 100 | 7.88 | 0.0332 | 0.0917 | 0.1829 | 0.0498 | 1.12 |
| 101 | 7.93 | 0.0367 | 0.1008 | 0.2008 | 0.1189 | 0.725 |
| 102 | 8.01 | 0.0394 | 0.1069 | 0.2128 | 0.0280 | 1.18 |
| 103 | 8.04 | 0.0412 | 0.1111 | 0.2209 | 0.0268 | 1.15 |
| 104 | 8.09 | 0.0586 | 0.1524 | 0.3019 | 0.1243 | 0.575 |
| 105 | 8.18 | 0.0467 | 0.1281 | 0.2569 | 0.0000 | 1.24 |
| 106 | 8.20 | 0.0360 | 0.0954 | 0.1891 | 0.0192 | 1.39 |
| 107 | 8.23 | 0.0436 | 0.1153 | 0.2286 | 0.0788 | 0.820 |
| 108 | 8.31 | 0.0467 | 0.1246 | 0.2477 | 0.0752 | 0.797 |
| 109 | 8.33 | 0.0481 | 0.1271 | 0.2521 | 0.0249 | 1.05 |
| 110 | 8.36 | 0.0392 | 0.1167 | 0.2404 | 0.0007 | 1.36 |
| 111 | 8.51 | 0.0690 | 0.1874 | 0.3776 | 0.0008 | 0.846 |
| 112 | 8.54 | 0.0298 | 0.0961 | 0.1993 | 0.0526 | 1.07 |
| 113 | 8.56 | 0.0451 | 0.1346 | 0.2773 | 0.0866 | 0.720 |
| 114 | 8.62 | 0.0321 | 0.0972 | 0.1997 | 0.0636 | 0.990 |
| 115 | 8.84 | 0.0290 | 0.0751 | 0.1483 | 0.0014 | 2.08 |
| 116 | 8.91 | 0.0357 | 0.0917 | 0.1810 | 0.1744 | 0.598 |
| 117 | 9.03 | 0.0335 | 0.0869 | 0.1714 | 0.0953 | 0.874 |
| 118 | 9.08 | 0.0356 | 0.0931 | 0.1843 | 0.0520 | 1.10 |
| 119 | 9.11 | 0.0316 | 0.0854 | 0.1708 | 0.0439 | 1.23 |
| 120 | 9.20 | 0.0289 | 0.0818 | 0.1653 | 0.0012 | 1.92 |
| 121 | 9.21 | 0.0439 | 0.1154 | 0.2300 | 0.0068 | 1.30 |
| 122 | 9.29 | 0.0375 | 0.0985 | 0.1948 | 0.0452 | 1.11 |
| 123 | 9.31 | 0.0351 | 0.0916 | 0.1816 | 0.0083 | 1.59 |
| 124 | 9.41 | 0.0337 | 0.0908 | 0.1819 | 0.0223 | 1.41 |
| 125 | 9.49 | 0.0444 | 0.1255 | 0.2562 | 0.0165 | 1.12 |
| 126 | 9.53 | 0.0444 | 0.1365 | 0.2844 | 0.0329 | 0.940 |
| 127 | 9.61 | 0.0421 | 0.1114 | 0.2227 | 0.0157 | 1.25 |
| 128 | 9.68 | 0.0682 | 0.1707 | 0.3377 | 0.0070 | 0.896 |
| 129 | 9.76 | 0.0360 | 0.0971 | 0.1956 | 0.0023 | 1.60 |
| 130 | 9.85 | 0.0752 | 0.1859 | 0.3671 | 0.0139 | 0.796 |
| 131 | 9.95 | 0.0441 | 0.1130 | 0.2250 | 0.0480 | 0.988 |
| 132 | 10.15 | 0.0488 | 0.1196 | 0.2355 | 0.0217 | 1.13 |
| 133 | 10.21 | 0.0674 | 0.1676 | 0.3321 | 0.0111 | 0.890 |
| 134 | 10.26 | 0.0370 | 0.0930 | 0.1838 | 0.0078 | 1.58 |
| 135 | 10.38 | 0.0444 | 0.1123 | 0.2234 | 0.0295 | 1.12 |
| 136 | 10.44 | 0.0454 | 0.1209 | 0.2440 | 0.0005 | 1.31 |
| 137 | 10.58 | 0.0455 | 0.1222 | 0.2472 | 0.0094 | 1.21 |
| 138 | 10.62 | 0.0343 | 0.0837 | 0.1646 | 0.0015 | 1.87 |
| 139 | 10.75 | 0.0375 | 0.0914 | 0.1801 | 0.0204 | 1.42 |
| 140 | 10.86 | 0.0375 | 0.0916 | 0.1808 | 0.0047 | 1.65 |
| 141 | 10.91 | 0.0361 | 0.0877 | 0.1727 | 0.0187 | 1.50 |
| 142 | 10.94 | 0.0437 | 0.1039 | 0.2035 | 0.0121 | 1.37 |
| 143 | 11.01 | 0.0365 | 0.0852 | 0.1658 | 0.0106 | 1.66 |
| 144 | 11.08 | 0.0464 | 0.1089 | 0.2124 | 0.0102 | 1.34 |
| 145 | 11.19 | 0.0479 | 0.1094 | 0.2119 | 0.0191 | 1.24 |
| 146 | 11.21 | 0.0492 | 0.1126 | 0.2183 | 0.0146 | 1.25 |
| 147 | 11.41 | 0.0456 | 0.1046 | 0.2031 | 0.0153 | 1.33 |
| 148 | 11.48 | 0.0411 | 0.0957 | 0.1867 | 0.0062 | 1.56 |
| 149 | 17.96 | 0.2115 | 0.3412 | 0.6129 | 0.0000 | 0.467 |
| 150 | 18.04 | 0.1699 | 0.2724 | 0.4886 | the rule fails | none |
| 151 | 18.08 | 0.1869 | 0.2993 | 0.5367 | 0.0036 | 0.525 |
| 152 | 18.26 | 0.2587 | 0.4090 | 0.7306 | 0.2535 | 0.240 |
| 153 | 18.93 | 0.0618 | 0.0982 | 0.1754 | 0.0000 | 1.62 |
| 154 | 19.09 | 0.0390 | 0.0620 | 0.1106 | 0.0000 | 2.57 |
| 155 | 19.39 | 0.0588 | 0.0914 | 0.1619 | 0.0706 | 0.983 |
| 156 | 19.47 | 0.0421 | 0.0667 | 0.1189 | 0.0199 | 1.84 |

Over the whole mesh at 300 K, with the branches numbered by frequency and the means weighted by heat capacity:

| Branch | Mean THz | Heat capacity (kJ/(m³ K)) | Mean speed (km/s) | Mean width (THz) | Particle conductivity (mW/(m K)) |
| --- | --- | --- | --- | --- | --- |
| 1 | 0.78 | 12.7 | 2.248 | 0.0203 | 212.8 |
| 2 | 1.02 | 12.7 | 2.444 | 0.0206 | 371.6 |
| 3 | 1.23 | 12.6 | 1.868 | 0.0233 | 211.2 |
| 4 | 1.40 | 12.8 | 1.442 | 0.0277 | 130.9 |
| 5 | 1.53 | 12.8 | 1.191 | 0.0304 | 67.9 |
| 6 | 1.64 | 12.8 | 1.020 | 0.0326 | 31.4 |
| 7 | 1.73 | 12.8 | 0.949 | 0.0342 | 24.5 |
| 8 | 1.82 | 12.8 | 0.816 | 0.0337 | 19.9 |
| 9 | 1.91 | 12.8 | 0.867 | 0.0360 | 22.0 |
| 10 | 1.99 | 12.7 | 1.012 | 0.0370 | 34.7 |
| 11 | 2.11 | 12.7 | 1.156 | 0.0409 | 31.4 |
| 12 | 2.20 | 12.7 | 0.939 | 0.0427 | 17.8 |
| 13 | 2.33 | 12.7 | 0.943 | 0.0484 | 18.4 |
| 14 | 2.45 | 12.7 | 0.917 | 0.0725 | 13.3 |
| 15 | 2.54 | 12.7 | 0.696 | 0.0833 | 6.7 |
| 16 | 2.62 | 12.7 | 0.803 | 0.0756 | 8.9 |
| 17 | 2.70 | 12.7 | 0.667 | 0.0834 | 5.9 |
| 18 | 2.77 | 12.6 | 0.595 | 0.0924 | 4.0 |
| 19 | 2.84 | 12.6 | 0.612 | 0.0899 | 3.8 |
| 20 | 2.94 | 12.6 | 0.465 | 0.1022 | 2.3 |
| 21 | 2.99 | 12.6 | 0.389 | 0.1096 | 1.5 |
| 22 | 3.05 | 12.6 | 0.448 | 0.1108 | 1.9 |
| 23 | 3.13 | 12.6 | 0.408 | 0.1117 | 1.6 |
| 24 | 3.18 | 12.6 | 0.403 | 0.1097 | 1.7 |
| 25 | 3.23 | 12.6 | 0.462 | 0.1046 | 2.3 |
| 26 | 3.30 | 12.6 | 0.518 | 0.0954 | 2.6 |
| 27 | 3.37 | 12.5 | 0.410 | 0.0786 | 2.1 |
| 28 | 3.43 | 12.5 | 0.494 | 0.0805 | 2.9 |
| 29 | 3.48 | 12.5 | 0.524 | 0.0790 | 3.0 |
| 30 | 3.53 | 12.5 | 0.405 | 0.0803 | 1.8 |
| 31 | 3.58 | 12.5 | 0.359 | 0.0817 | 1.5 |
| 32 | 3.65 | 12.5 | 0.316 | 0.0892 | 0.9 |
| 33 | 3.70 | 12.5 | 0.357 | 0.0831 | 1.5 |
| 34 | 3.76 | 12.5 | 0.492 | 0.0880 | 2.5 |
| 35 | 3.83 | 12.5 | 0.536 | 0.0870 | 3.4 |
| 36 | 3.88 | 12.5 | 0.476 | 0.0845 | 2.4 |
| 37 | 3.94 | 12.4 | 0.529 | 0.0937 | 3.2 |
| 38 | 3.99 | 12.4 | 0.442 | 0.0869 | 1.9 |
| 39 | 4.05 | 12.4 | 0.399 | 0.0910 | 1.7 |
| 40 | 4.09 | 12.4 | 0.306 | 0.0968 | 0.8 |
| 41 | 4.13 | 12.4 | 0.357 | 0.0975 | 1.2 |
| 42 | 4.17 | 12.4 | 0.283 | 0.1056 | 0.8 |
| 43 | 4.21 | 12.4 | 0.285 | 0.1013 | 0.7 |
| 44 | 4.25 | 12.4 | 0.316 | 0.1094 | 0.8 |
| 45 | 4.29 | 12.4 | 0.368 | 0.1005 | 1.3 |
| 46 | 4.34 | 12.4 | 0.328 | 0.0998 | 1.1 |
| 47 | 4.38 | 12.3 | 0.294 | 0.0995 | 1.2 |
| 48 | 4.43 | 12.3 | 0.351 | 0.0997 | 1.1 |
| 49 | 4.48 | 12.3 | 0.280 | 0.0962 | 0.7 |
| 50 | 4.54 | 12.3 | 0.290 | 0.1072 | 0.7 |
| 51 | 4.60 | 12.3 | 0.378 | 0.1133 | 1.2 |
| 52 | 4.67 | 12.3 | 0.425 | 0.1056 | 1.6 |
| 53 | 4.73 | 12.3 | 0.395 | 0.1102 | 1.3 |
| 54 | 4.79 | 12.2 | 0.502 | 0.1170 | 2.1 |
| 55 | 4.87 | 12.2 | 0.433 | 0.1129 | 1.3 |
| 56 | 4.94 | 12.2 | 0.500 | 0.1247 | 1.8 |
| 57 | 5.00 | 12.2 | 0.486 | 0.1213 | 1.9 |
| 58 | 5.09 | 12.2 | 0.456 | 0.1161 | 1.8 |
| 59 | 5.15 | 12.2 | 0.562 | 0.1202 | 2.5 |
| 60 | 5.23 | 12.1 | 0.335 | 0.1155 | 0.9 |
| 61 | 5.29 | 12.1 | 0.409 | 0.1108 | 1.4 |
| 62 | 5.36 | 12.1 | 0.454 | 0.0983 | 1.7 |
| 63 | 5.43 | 12.1 | 0.443 | 0.0996 | 1.6 |
| 64 | 5.50 | 12.1 | 0.490 | 0.1049 | 1.8 |
| 65 | 5.57 | 12.0 | 0.517 | 0.1100 | 1.8 |
| 66 | 5.63 | 12.0 | 0.507 | 0.1120 | 1.8 |
| 67 | 5.70 | 12.0 | 0.483 | 0.1269 | 1.6 |
| 68 | 5.77 | 12.0 | 0.486 | 0.1415 | 1.3 |
| 69 | 5.87 | 12.0 | 0.478 | 0.1343 | 1.5 |
| 70 | 6.01 | 11.9 | 0.387 | 0.1417 | 0.9 |
| 71 | 6.09 | 11.9 | 0.330 | 0.1248 | 0.7 |
| 72 | 6.18 | 11.9 | 0.476 | 0.1491 | 1.2 |
| 73 | 6.25 | 11.8 | 0.457 | 0.1702 | 1.2 |
| 74 | 6.34 | 11.8 | 0.315 | 0.1934 | 0.4 |
| 75 | 6.40 | 11.8 | 0.355 | 0.1913 | 0.6 |
| 76 | 6.47 | 11.8 | 0.301 | 0.1846 | 0.4 |
| 77 | 6.64 | 11.7 | 0.153 | 0.2286 | 0.1 |
| 78 | 6.74 | 11.7 | 0.186 | 0.1794 | 0.2 |
| 79 | 6.80 | 11.7 | 0.110 | 0.1950 | 0.0 |
| 80 | 6.90 | 11.6 | 0.093 | 0.2326 | 0.0 |
| 81 | 6.95 | 11.6 | 0.049 | 0.2532 | 0.0 |
| 82 | 7.07 | 11.6 | 0.080 | 0.1685 | 0.0 |
| 83 | 7.12 | 11.6 | 0.120 | 0.1360 | 0.1 |
| 84 | 7.16 | 11.5 | 0.079 | 0.1669 | 0.0 |
| 85 | 7.20 | 11.5 | 0.144 | 0.1311 | 0.1 |
| 86 | 7.24 | 11.5 | 0.123 | 0.1373 | 0.1 |
| 87 | 7.29 | 11.5 | 0.111 | 0.1201 | 0.1 |
| 88 | 7.35 | 11.5 | 0.124 | 0.1428 | 0.1 |
| 89 | 7.40 | 11.5 | 0.100 | 0.1392 | 0.1 |
| 90 | 7.44 | 11.4 | 0.102 | 0.1480 | 0.1 |
| 91 | 7.49 | 11.4 | 0.133 | 0.1286 | 0.1 |
| 92 | 7.54 | 11.4 | 0.135 | 0.1192 | 0.1 |
| 93 | 7.58 | 11.4 | 0.158 | 0.1303 | 0.1 |
| 94 | 7.63 | 11.4 | 0.097 | 0.1395 | 0.1 |
| 95 | 7.67 | 11.4 | 0.138 | 0.1345 | 0.1 |
| 96 | 7.72 | 11.3 | 0.124 | 0.1286 | 0.1 |
| 97 | 7.77 | 11.3 | 0.162 | 0.1287 | 0.1 |
| 98 | 7.81 | 11.3 | 0.117 | 0.1322 | 0.1 |
| 99 | 7.86 | 11.3 | 0.126 | 0.1523 | 0.1 |
| 100 | 7.89 | 11.3 | 0.112 | 0.1612 | 0.1 |
| 101 | 7.93 | 11.3 | 0.099 | 0.1684 | 0.0 |
| 102 | 7.99 | 11.2 | 0.134 | 0.1465 | 0.1 |
| 103 | 8.02 | 11.2 | 0.121 | 0.1530 | 0.1 |
| 104 | 8.08 | 11.2 | 0.097 | 0.2435 | 0.0 |
| 105 | 8.15 | 11.2 | 0.079 | 0.1820 | 0.0 |
| 106 | 8.22 | 11.2 | 0.090 | 0.1668 | 0.0 |
| 107 | 8.27 | 11.1 | 0.125 | 0.1492 | 0.1 |
| 108 | 8.31 | 11.1 | 0.099 | 0.1676 | 0.0 |
| 109 | 8.35 | 11.1 | 0.083 | 0.2052 | 0.0 |
| 110 | 8.40 | 11.1 | 0.101 | 0.1870 | 0.0 |
| 111 | 8.47 | 11.1 | 0.071 | 0.2583 | 0.0 |
| 112 | 8.53 | 11.0 | 0.084 | 0.1669 | 0.0 |
| 113 | 8.57 | 11.0 | 0.072 | 0.1823 | 0.0 |
| 114 | 8.62 | 11.0 | 0.032 | 0.3991 | 0.0 |
| 115 | 8.87 | 10.9 | 0.109 | 0.2175 | 0.0 |
| 116 | 8.91 | 10.9 | 0.074 | 0.2417 | 0.0 |
| 117 | 9.01 | 10.8 | 0.121 | 0.1763 | 0.1 |
| 118 | 9.07 | 10.8 | 0.069 | 0.2074 | 0.0 |
| 119 | 9.11 | 10.8 | 0.130 | 0.1344 | 0.1 |
| 120 | 9.16 | 10.8 | 0.102 | 0.1256 | 0.1 |
| 121 | 9.24 | 10.8 | 0.176 | 0.1282 | 0.2 |
| 122 | 9.30 | 10.7 | 0.153 | 0.1161 | 0.1 |
| 123 | 9.35 | 10.7 | 0.192 | 0.1158 | 0.2 |
| 124 | 9.41 | 10.7 | 0.171 | 0.1157 | 0.2 |
| 125 | 9.48 | 10.7 | 0.164 | 0.1374 | 0.1 |
| 126 | 9.53 | 10.6 | 0.159 | 0.1595 | 0.1 |
| 127 | 9.59 | 10.6 | 0.166 | 0.1680 | 0.1 |
| 128 | 9.70 | 10.6 | 0.277 | 0.1803 | 0.3 |
| 129 | 9.81 | 10.5 | 0.331 | 0.1717 | 0.4 |
| 130 | 9.88 | 10.5 | 0.289 | 0.1687 | 0.3 |
| 131 | 9.95 | 10.5 | 0.201 | 0.1727 | 0.2 |
| 132 | 10.12 | 10.4 | 0.315 | 0.1354 | 0.6 |
| 133 | 10.22 | 10.3 | 0.162 | 0.1415 | 0.1 |
| 134 | 10.29 | 10.3 | 0.200 | 0.1320 | 0.2 |
| 135 | 10.38 | 10.3 | 0.240 | 0.1285 | 0.3 |
| 136 | 10.47 | 10.2 | 0.182 | 0.1346 | 0.2 |
| 137 | 10.56 | 10.2 | 0.206 | 0.1203 | 0.2 |
| 138 | 10.65 | 10.1 | 0.269 | 0.1076 | 0.5 |
| 139 | 10.74 | 10.1 | 0.203 | 0.1119 | 0.2 |
| 140 | 10.82 | 10.1 | 0.334 | 0.1144 | 0.7 |
| 141 | 10.91 | 10.0 | 0.329 | 0.1099 | 0.6 |
| 142 | 10.98 | 10.0 | 0.247 | 0.1154 | 0.4 |
| 143 | 11.05 | 10.0 | 0.268 | 0.1140 | 0.4 |
| 144 | 11.12 | 9.9 | 0.296 | 0.1149 | 0.5 |
| 145 | 11.22 | 9.9 | 0.292 | 0.1196 | 0.4 |
| 146 | 11.31 | 9.9 | 0.452 | 0.1156 | 1.1 |
| 147 | 11.43 | 9.8 | 0.417 | 0.1175 | 1.0 |
| 148 | 11.64 | 9.7 | 0.737 | 0.1050 | 3.2 |
| 149 | 17.98 | 6.7 | 0.088 | 0.5055 | 0.0 |
| 150 | 18.04 | 6.7 | 0.035 | the rule fails | 0.0 |
| 151 | 18.11 | 6.7 | 0.096 | 0.5398 | 0.0 |
| 152 | 18.29 | 6.6 | 0.097 | 0.4617 | 0.0 |
| 153 | 19.00 | 6.3 | 0.215 | 0.1622 | 0.1 |
| 154 | 19.13 | 6.2 | 0.138 | 0.1797 | 0.0 |
| 155 | 19.38 | 6.1 | 0.259 | 0.1319 | 0.2 |
| 156 | 19.57 | 6.0 | 0.538 | 0.0901 | 1.2 |

The heat capacity comes to 1.78 MJ/(m³ K), and the last column to 1.34 W/(m K). The mean mode moves at 0.39 km/s and has a width of 0.13 THz, against a mean spacing between branches of 19.78/156 = 0.13 THz. Weighted by the particle conductivity, the median speed is 2.47 km/s, the median lifetime 9.2 ps and the median mean free path 23 nm.

#### The conductivity

Conductivities are in W/(m K). x, y and z are the Cartesian axes in which the conventional cell's unit vectors are a = (1.000, −0.001, −0.001), b = (−0.152, 0.988, 0.001), c = (−0.186, −0.149, 0.971).

| T (K) | xx | yy | zz | yz | xz | xy | Mean as particles | Mean between branches | Mean in total | Width ÷ frequency, capped at 100%, mean by heat capacity |
| --- | --- | --- | --- | --- | --- | --- | --- | --- | --- | --- |
| 50 | 12.252 | 14.233 | 14.394 | 5.163 | −4.055 | 5.450 | 13.572 | 0.054 | 13.626 | 0.3% |
| 100 | 4.514 | 5.141 | 5.267 | 1.819 | −1.535 | 1.987 | 4.778 | 0.196 | 4.974 | 0.6% |
| 150 | 2.880 | 3.274 | 3.360 | 1.143 | −0.983 | 1.272 | 2.879 | 0.292 | 3.172 | 1.0% |
| 200 | 2.200 | 2.507 | 2.575 | 0.869 | −0.752 | 0.977 | 2.075 | 0.353 | 2.428 | 1.3% |
| 300 | 1.589 | 1.824 | 1.875 | 0.627 | −0.543 | 0.712 | 1.344 | 0.419 | 1.762 | 1.9% |
| 400 | 1.301 | 1.501 | 1.546 | 0.513 | −0.443 | 0.585 | 0.998 | 0.451 | 1.449 | 2.5% |
| 500 | 1.131 | 1.310 | 1.351 | 0.444 | −0.383 | 0.509 | 0.795 | 0.469 | 1.264 | 3.1% |
| 600 | 1.018 | 1.182 | 1.220 | 0.396 | −0.342 | 0.457 | 0.661 | 0.479 | 1.140 | 3.7% |
| 750 | 0.905 | 1.051 | 1.087 | 0.346 | −0.300 | 0.403 | 0.528 | 0.486 | 1.014 | 4.6% |
| 900 | 0.829 | 0.962 | 0.996 | 0.310 | −0.271 | 0.365 | 0.440 | 0.489 | 0.929 | 5.6% |

At 300 K the principal values are 0.495, 2.28 and 2.51, and the terms between branches give 24% of the mean. From 300 to 600 K the mean goes as T to the power −0.63, where particles with a classical heat capacity would give −1. The value at 50 K hangs on few modes, and is the least sure.

With the heat capacity C, the mean conductivity gives the diffusivity κ/C, which sets how fast a change of temperature spreads, and the effusivity √(κC), which sets how much heat a surface takes up.

| T (K) | κ (W/(m K)) | C (MJ/(m³ K)) | Diffusivity (mm²/s) | Effusivity (W √s/(m² K)) |
| --- | --- | --- | --- | --- |
| 100 | 4.97 | 0.983 | 5.06 | 2210 |
| 300 | 1.76 | 1.78 | 0.992 | 1770 |
| 600 | 1.14 | 1.94 | 0.588 | 1490 |

#### Which phonons carry it

| Frequency (THz) | Particle conductivity at 300 K (mW/(m K)) |
| --- | --- |
| 0.00 to 0.99 | 487.3 |
| 0.99 to 1.98 | 619.5 |
| 1.98 to 2.97 | 132.4 |
| 2.97 to 3.95 | 35.8 |
| 3.95 to 4.94 | 23.8 |
| 4.94 to 5.93 | 22.1 |
| 5.93 to 6.92 | 5.7 |
| 6.92 to 7.91 | 1.6 |
| 7.91 to 8.90 | 0.6 |
| 8.90 to 9.88 | 2.3 |
| 9.88 to 10.87 | 3.3 |
| 10.87 to 11.86 | 7.5 |
| 11.86 to 12.85 | 0.2 |
| 12.85 to 13.84 | 0.0 |
| 13.84 to 14.83 | 0.0 |
| 14.83 to 15.81 | 0.0 |
| 15.81 to 16.80 | 0.0 |
| 16.80 to 17.79 | 0.0 |
| 17.79 to 18.78 | 0.0 |
| 18.78 to 19.77 | 1.6 |

| Mean free path up to (nm) | Share of the particle conductivity |
| --- | --- |
| 0.24 | 0.3% |
| 0.48 | 1.1% |
| 0.96 | 3.7% |
| 1.9 | 7.7% |
| 3.9 | 12.5% |
| 7.7 | 20.9% |
| 15 | 37.1% |
| 31 | 56.8% |
| 62 | 74.1% |
| 124 | 93.5% |

Walls a distance L apart add a rate of about v/L to each mode. This is the mean conductivity with them, taking the terms between branches as unchanged, beside that of an isotopically pure crystal.

| T (K) | Large crystal | L = 10 nm | L = 30 nm | L = 100 nm | L = 1,000 nm | No isotopes |
| --- | --- | --- | --- | --- | --- | --- |
| 100 | 4.97 | 0.934 | 1.61 | 2.63 | 4.37 | 5.04 |
| 300 | 1.76 | 0.900 | 1.16 | 1.44 | 1.71 | 1.77 |
| 600 | 1.14 | 0.803 | 0.934 | 1.05 | 1.13 | 1.14 |

#### Convergence

At 300 K, as means over directions in W/(m K):

| Run | Wave vectors | Range of the constants (Å) | As particles | Between branches | Total |
| --- | --- | --- | --- | --- | --- |
| Main | 75 | 5.76 | 1.344 | 0.419 | 1.762 |
| Coarser mesh | 32 | 5.76 | 1.021 | 0.455 | 1.476 |
| Coarser mesh and shorter range | 32 | 4.72 | 1.028 | 0.457 | 1.485 |

The runs' differences give an error bar on the mean at 300 K. Where the finer mesh gives more, what a mesh misses is taken to go as its spacing.

| Source | Arithmetic | Change (W/(m K)) |
| --- | --- | --- |
| Mesh, carried on to an endless one | (1.762 − 1.476)/(∛(75/32) − 1) | 0.871 |
| Range of the constants | 1.485 − 1.476 | 0.009 |

The root of the sum of their squares is 0.871 W/(m K).

A finite mesh misses the longest sound waves, and relaxation times treat collisions that keep the crystal momentum as if they resisted the flow. Both tend to make the value too low, and leaving out four-phonon scattering and defects makes it too high.

### The polymorph's values

| T (K) | Mean over directions (W/(m K)) | Share from coherence between branches | Spread among orderings |
| --- | --- | --- | --- |
| 100 | 5.03 | 3% | 0.031 |
| 200 | 2.47 | 11% | 0.027 |
| 300 | 1.77 | 18% | 0.0061 |
| 600 | 1.11 | 36% | 0.015 |
| 900 | 0.898 | 47% | 0.018 |

At 300 K the mean is 1.8 ± 0.4 W/(m K). That bar is the mean's alone, and covers the mesh and the range of the third-order constants, but those constants weren't tested against DFT for ordering S20 or ordering F3-7. It doesn't cover the harmonic supercell's size, four-phonon scattering, the shift of frequencies with temperature or defects, which may matter more.

At 300 K ordering S20 conducts 2.51, 1.07 and 1.85 W/(m K) along its conventional axes a, b and c. Half of its particle part comes from mean free paths under 16 nm, and grains of 30 nm would bring the average over the orderings down to 1.21 W/(m K).

The error bar is the weighted mean of the orderings' own, which are 0.302 for ordering S20 and 0.871 for ordering F3-7. In ordering F3-7 a coarser mesh changes the value at 300 K by −16%, so it isn't converged to better than that. The potential has no spins, so magnetic order, its heat capacity and its coupling to the lattice are left out. For Na in ordering S20 40% of the rms force isn't harmonic at 300 K, so that element's motion is rough from there. For Na in ordering F3-7 44% of the rms force isn't harmonic at 300 K, so that element's motion is rough from there. No separate long-range electric term is added to the phonons, so the splitting of longitudinal from transverse optical modes is missing at Γ and rough near it. The values are for a perfect crystal, and assume that the phase survives at each temperature.

The mesh misses the longest sound waves, which its part of the bar doesn't cover. In other structures that left the conductivity too low as a rule, most of all when cold.

By direction the mesh's error is larger. At 300 K, the run with sampled wave vectors gives 2.91 ± 0.17, 1.28 ± 0.08 and 2.23 ± 0.14 W/(m K) along a, b and c of ordering S20, against 2.51, 1.07 and 1.85; and 1.79 ± 0.06, 1.89 ± 0.07 and 2.27 ± 0.08 W/(m K) along a, b and c of ordering F3-7, against 1.59, 1.61 and 1.92.

## Inelastic neutron scattering of polymorph F3

The phonons here are calculated in the learned interatomic potential that was used for the structure search.

A neutron that creates a phonon loses that phonon's energy, so the scattering at each momentum transfer Q maps the spectrum. For one mode of angular frequency ω and eigenvector e, the strength is |Σ b·exp(−Q·U·Q/2)·(Q·e)/√m|²·(n + 1)·ħ/(2ω). Σ runs over the primitive cell's N atoms, b is the natural element's coherent scattering length in pymatgen's table, U the atom's mean square displacement, m its mass and n the mode's occupation. The dynamical matrix is taken at Q with the atoms' positions in its phases, so e already holds the phase factor through which the atoms interfere. S(Q, E) is the sum of the strengths in an energy bin, averaged over the directions of Q, and divided by N and by the bin's width. Modes under 0.1 THz are left out.

Polymorph F3 is an ensemble of orderings. This covers ordering S20 (P1, 26 atoms) and ordering F3-7 (P1, 52 atoms), which stand for 74% and 25% of its weight at 300 K, each for itself and for any uncalculated orderings that are assigned to it.

### Ordering S20

The phonons are the learned potential's, from a supercell of 260 atoms. In each of 40 shells of Q, 0.25 1/Å thick, 100 vectors were drawn at random. The table gives S(Q, E) in thousandths of fm² per meV and atom, averaged over ranges of Q in 1/Å. Empty rows are skipped. Below the optical modes the scattering comes from few of the vectors, and is the least sure. Warming fills the low modes, but its thermal factor also weakens every one-phonon line, so the warm spectrum can lie under the cold one at high energies.

| Energy (meV) | 20 K, Q 0 to 2 | 20 K, Q 2 to 4 | 20 K, Q 4 to 6 | 20 K, Q 6 to 8 | 20 K, Q 8 to 10 | 300 K, Q 2 to 10 |
| --- | --- | --- | --- | --- | --- | --- |
| 0.0 to 2.1 | 0.6 | 11.7 | 43.1 | 120.1 | 174.2 | 469.7 |
| 2.1 to 4.2 | 1.3 | 34.0 | 102.2 | 211.3 | 289.4 | 608.2 |
| 4.2 to 6.3 | 2.3 | 57.5 | 141.2 | 213.5 | 362.5 | 510.1 |
| 6.3 to 8.5 | 5.8 | 78.3 | 220.7 | 370.4 | 544.5 | 616.9 |
| 8.5 to 10.6 | 6.0 | 62.3 | 150.2 | 271.1 | 411.7 | 354.2 |
| 10.6 to 12.7 | 4.2 | 44.0 | 95.8 | 169.5 | 277.2 | 204.5 |
| 12.7 to 14.8 | 8.5 | 76.4 | 196.5 | 345.2 | 521.7 | 337.6 |
| 14.8 to 16.9 | 8.0 | 63.7 | 166.6 | 296.6 | 431.5 | 263.4 |
| 16.9 to 19.0 | 11.0 | 75.1 | 194.9 | 352.6 | 521.0 | 286.7 |
| 19.0 to 21.1 | 6.7 | 43.9 | 114.8 | 203.9 | 305.0 | 158.7 |
| 21.1 to 23.3 | 5.3 | 41.2 | 91.1 | 166.5 | 246.8 | 123.0 |
| 23.3 to 25.4 | 2.7 | 22.7 | 54.8 | 94.4 | 142.3 | 68.9 |
| 25.4 to 27.5 | 2.0 | 16.9 | 38.1 | 69.1 | 100.7 | 47.8 |
| 27.5 to 29.6 | 4.0 | 32.0 | 81.4 | 143.2 | 215.9 | 98.9 |
| 29.6 to 31.7 | 5.2 | 48.9 | 123.3 | 229.8 | 333.0 | 146.2 |
| 31.7 to 33.8 | 6.1 | 39.9 | 100.1 | 186.1 | 273.1 | 115.2 |
| 33.8 to 35.9 | 6.5 | 30.1 | 78.8 | 147.0 | 204.7 | 86.5 |
| 35.9 to 38.0 | 5.4 | 25.4 | 68.9 | 123.6 | 179.9 | 72.0 |
| 38.0 to 40.2 | 3.1 | 13.6 | 36.6 | 67.2 | 97.1 | 38.4 |
| 40.2 to 42.3 | 2.1 | 8.8 | 24.8 | 46.1 | 66.8 | 25.8 |
| 42.3 to 44.4 | 1.6 | 6.4 | 19.3 | 36.1 | 51.4 | 19.3 |
| 44.4 to 46.5 | 1.8 | 7.1 | 22.2 | 40.9 | 58.4 | 21.6 |
| 46.5 to 48.6 | 1.2 | 4.4 | 15.0 | 24.8 | 37.6 | 13.5 |
| 48.6 to 50.7 | 0.1 | 0.3 | 1.3 | 1.5 | 1.9 | 0.8 |
| 74.0 to 76.1 | 0.9 | 5.4 | 14.0 | 22.7 | 38.9 | 12.9 |
| 78.2 to 80.3 | 0.7 | 3.8 | 10.3 | 18.5 | 26.3 | 9.7 |
| 80.3 to 82.4 | 0.2 | 1.6 | 3.4 | 6.4 | 9.3 | 3.4 |

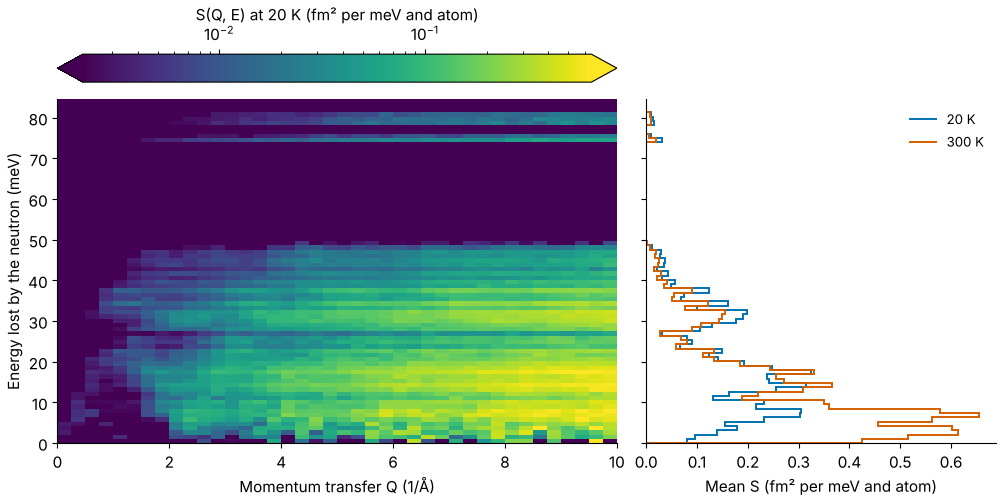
The coherent one-phonon scattering by a powder of ordering S20 at 20 K (left, on a logarithmic scale), and its mean over Q from 2 to 10 1/Å at two temperatures (right). The speckle comes from sampling 100 vectors in each shell of Q.

These are the peaks of the mean spectrum at 20 K. A peak is a bin, 1.06 meV wide, that stands over three combined standard errors above the dip between it and any higher one. The search starts after the first bin that lies wholly above 0.1 THz, and at most the ten highest are listed.

| Energy (meV) | THz | S (fm² per meV and atom) | Standard error of S over ten batches of directions |
| --- | --- | --- | --- |
| 7.9 | 1.92 | 0.3041 | ±0.0099 |
| 14.3 | 3.45 | 0.3151 | ±0.0058 |
| 17.4 | 4.22 | 0.3241 | ±0.0048 |
| 22.7 | 5.49 | 0.1491 | ±0.0024 |
| 24.8 | 6.01 | 0.0905 | ±0.0024 |
| 32.2 | 7.79 | 0.1992 | ±0.0038 |
| 34.3 | 8.31 | 0.1612 | ±0.0040 |
| 37.5 | 9.07 | 0.1243 | ±0.0022 |
| 39.6 | 9.58 | 0.0575 | ±0.0011 |
| 41.7 | 10.09 | 0.0426 | ±0.0007 |

### Ordering F3-7

The phonons are the learned potential's, from a supercell of 312 atoms. In each of 40 shells of Q, 0.25 1/Å thick, 100 vectors were drawn at random. The table gives S(Q, E) in thousandths of fm² per meV and atom, averaged over ranges of Q in 1/Å. Empty rows are skipped. Below the optical modes the scattering comes from few of the vectors, and is the least sure. Warming fills the low modes, but its thermal factor also weakens every one-phonon line, so the warm spectrum can lie under the cold one at high energies.

| Energy (meV) | 20 K, Q 0 to 2 | 20 K, Q 2 to 4 | 20 K, Q 4 to 6 | 20 K, Q 6 to 8 | 20 K, Q 8 to 10 | 300 K, Q 2 to 10 |
| --- | --- | --- | --- | --- | --- | --- |
| 0.0 to 2.1 | 0.9 | 30.3 | 56.9 | 163.4 | 162.6 | 571.4 |
| 2.1 to 4.3 | 1.8 | 40.8 | 94.5 | 208.1 | 293.3 | 586.9 |
| 4.3 to 6.4 | 4.4 | 65.0 | 135.2 | 275.5 | 424.5 | 564.5 |
| 6.4 to 8.5 | 5.3 | 75.6 | 192.1 | 337.4 | 543.6 | 558.5 |
| 8.5 to 10.6 | 3.7 | 47.5 | 123.3 | 230.3 | 344.0 | 293.5 |
| 10.6 to 12.8 | 4.9 | 54.4 | 137.4 | 243.4 | 375.4 | 262.0 |
| 12.8 to 14.9 | 7.4 | 68.1 | 176.4 | 302.8 | 452.5 | 285.6 |
| 14.9 to 17.0 | 9.0 | 70.0 | 179.5 | 310.9 | 460.2 | 266.7 |
| 17.0 to 19.1 | 9.7 | 67.7 | 182.6 | 322.7 | 461.4 | 251.9 |
| 19.1 to 21.3 | 6.1 | 41.8 | 102.2 | 186.8 | 271.8 | 137.5 |
| 21.3 to 23.4 | 5.6 | 38.1 | 93.8 | 161.4 | 243.7 | 115.2 |
| 23.4 to 25.5 | 3.3 | 24.6 | 60.1 | 106.3 | 161.9 | 74.0 |
| 25.5 to 27.7 | 2.8 | 21.2 | 50.9 | 88.7 | 137.8 | 60.3 |
| 27.7 to 29.8 | 4.1 | 33.1 | 83.7 | 156.1 | 221.1 | 97.5 |
| 29.8 to 31.9 | 5.8 | 48.8 | 122.0 | 222.3 | 323.2 | 137.2 |
| 31.9 to 34.0 | 6.7 | 43.0 | 105.3 | 191.3 | 276.8 | 114.1 |
| 34.0 to 36.2 | 5.9 | 29.1 | 71.9 | 133.2 | 187.9 | 75.4 |
| 36.2 to 38.3 | 4.5 | 21.6 | 53.0 | 100.3 | 142.8 | 55.7 |
| 38.3 to 40.4 | 3.2 | 13.7 | 40.9 | 73.4 | 105.8 | 40.0 |
| 40.4 to 42.5 | 2.1 | 8.5 | 26.1 | 45.0 | 66.6 | 24.6 |
| 42.5 to 44.7 | 1.8 | 7.9 | 25.1 | 44.4 | 62.6 | 23.2 |
| 44.7 to 46.8 | 1.8 | 7.4 | 23.5 | 41.0 | 64.0 | 22.0 |
| 46.8 to 48.9 | 0.6 | 2.5 | 8.7 | 14.3 | 24.5 | 7.9 |
| 48.9 to 51.0 | 0.0 | 0.1 | 0.4 | 0.8 | 0.9 | 0.4 |
| 72.3 to 74.4 | 0.2 | 1.1 | 3.0 | 5.1 | 8.1 | 2.6 |
| 74.4 to 76.6 | 0.7 | 4.2 | 10.4 | 17.6 | 28.7 | 9.1 |
| 76.6 to 78.7 | 0.2 | 1.0 | 2.5 | 4.4 | 6.9 | 2.3 |
| 78.7 to 80.8 | 0.6 | 3.5 | 8.9 | 16.4 | 24.2 | 8.2 |
| 80.8 to 83.0 | 0.1 | 0.7 | 2.0 | 3.5 | 5.1 | 1.7 |

These are the peaks of the mean spectrum at 20 K. A peak is a bin, 1.06 meV wide, that stands over three combined standard errors above the dip between it and any higher one. The search starts after the first bin that lies wholly above 0.1 THz, and at most the ten highest are listed.

| Energy (meV) | THz | S (fm² per meV and atom) | Standard error of S over ten batches of directions |
| --- | --- | --- | --- |
| 6.9 | 1.67 | 0.3047 | ±0.0094 |
| 14.4 | 3.47 | 0.2676 | ±0.0031 |
| 17.5 | 4.24 | 0.3060 | ±0.0036 |
| 22.9 | 5.53 | 0.1383 | ±0.0019 |
| 26.1 | 6.30 | 0.0901 | ±0.0016 |
| 30.3 | 7.33 | 0.1815 | ±0.0016 |
| 34.6 | 8.36 | 0.1452 | ±0.0017 |
| 37.8 | 9.13 | 0.0957 | ±0.0016 |
| 45.2 | 10.93 | 0.0374 | ±0.0008 |
| 75.0 | 18.13 | 0.0209 | ±0.0003 |

### Limits

As a test, six supercells were drawn from the harmonic phonons' own distribution of displacements, with zero-point motion. This is the rms force that the harmonic constants miss in them, as a share of the whole, at the first of 100, 300 and 600 K where it passes 40%. A large share need not shift an element's mean frequency much.

| T (K) | All atoms of ordering S20 | O | Na | Cl | Cr |
| --- | --- | --- | --- | --- | --- |
| 300 | 22% | 17% | 40% | 23% | 22% |

| T (K) | All atoms of ordering F3-7 | O | Na | Cl | Cr |
| --- | --- | --- | --- | --- | --- |
| 300 | 23% | 23% | 44% | 22% | 22% |

The bars cover the sampling alone. Incoherent scattering, absorption, scattering by several phonons and the modes' widths are left out, as is which Q and E an instrument can reach. For Na in ordering S20 40% of the rms force isn't harmonic at 300 K, so that element's motion is rough from there. For Na in ordering F3-7 44% of the rms force isn't harmonic at 300 K, so that element's motion is rough from there. No separate long-range electric term is added to the phonons, so the splitting of longitudinal from transverse optical modes is missing at Γ and rough near it. The potential has no spins, and magnetic scattering is left out.

## Powder patterns and thermal motion of polymorph F3

DFT here is VASP in r²SCAN+rVV10.

The phonons here are calculated in the learned interatomic potential that was used for the structure search.

A powder pattern is how a laboratory would recognise the phase. The lines' places follow from the cell by Bragg's law, λ = 2d sin θ, and their strengths from the structure factor F = Σ f·exp(−2π² g·U·g)·exp(2πi g·r), summed over the atoms. Here g is the reciprocal vector of length 1/d, r an atom's place, U its tensor of mean square displacements, and f its scattering strength. For X-rays f starts at the atomic number and falls with sin θ/λ, and for neutrons it's a fixed length, which doesn't grow with the atomic number. Both come from standard tables for neutral, natural atoms. The wavelength is set to λ = 1.5406 Å (copper Kα₁) throughout.

Polymorph F3 is an ensemble of orderings. Patterns were simulated for ordering S20 (P1, 26 atoms) and ordering F3-7 (P1, 52 atoms), which stand for 74% and 25% of its weight at 300 K, each for itself and for any uncalculated orderings that are assigned to it. The drawn pattern is their sum with those weights. Each is a periodic ordering, so disorder within a crystal isn't included.

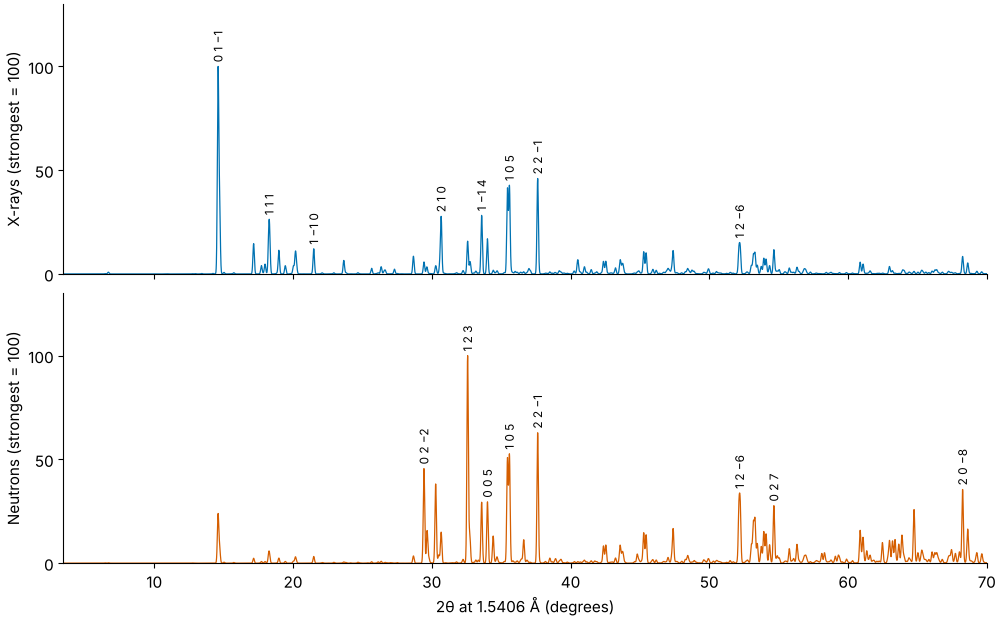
The calculated powder pattern of ordering S20 and ordering F3-7, added by their weights as separate crystallites, for X-rays (top) and neutrons (bottom). Lines are given a full width of 0.12°, and some strong peaks are labelled, in the conventional cell of ordering S20, by the reflection that adds the most at their top.

### Ordering S20

DFT's static cell, in P1, has a = 5.999, b = 6.956 and c = 13.265 Å, with α = 86.6°, β = 81.9° and γ = 80.9°. The thermal strain comes from the learned potential's phonons in twelve strained cells. To first order it is the elastic compliance times Σ E·γ/V, where E is a mode's energy with its zero-point part, γ its Grüneisen tensor and V the volume. At 300 K that gives 0.70%, 1.57% and 0.29% along a, b and c. The cell then has a = 6.042, b = 7.066 and c = 13.305 Å, with α = 87.0°, β = 82.9° and γ = 79.1°, which is 2.3% larger in volume. The fractional coordinates are left as DFT's.

#### Thermal motion

An atom of mass m has U = Σ E·e·e*/(m·ω²), averaged over the mesh's wave vectors and summed over the branches, where E is a mode's energy with its zero-point part and e the atom's part of its eigenvector. These come from the learned potential's harmonic phonons, on a mesh of 12×10×6. A finite mesh misses a little of the longest waves' motion. At 300 K the distinct sites have the following, in Å², with B = 8π²U for the mean.

| Element and Wyckoff letter | x | y | z | Least U | Middle | Greatest | Mean U | B |
| --- | --- | --- | --- | --- | --- | --- | --- | --- |
| O a | 0.3991 | 0.0880 | 0.9539 | 0.0100 | 0.0113 | 0.0177 | 0.0130 | 1.03 |
| O a | 0.7346 | 0.4061 | 0.2848 | 0.0098 | 0.0114 | 0.0188 | 0.0133 | 1.05 |
| Na a | 0.1201 | 0.2986 | 0.9006 | 0.0152 | 0.0300 | 0.0588 | 0.0347 | 2.74 |
| Na a | 0.4617 | 0.6187 | 0.2296 | 0.0151 | 0.0266 | 0.0601 | 0.0339 | 2.68 |
| Cl a | 0.0952 | 0.5787 | 0.3791 | 0.0111 | 0.0129 | 0.0239 | 0.0160 | 1.26 |
| Cl a | 0.0207 | 0.0970 | 0.3737 | 0.0111 | 0.0125 | 0.0237 | 0.0158 | 1.24 |
| Cl a | 0.8149 | 0.5899 | 0.8119 | 0.0112 | 0.0120 | 0.0187 | 0.0139 | 1.10 |
| Cl a | 0.2547 | 0.6845 | 0.9206 | 0.0103 | 0.0125 | 0.0216 | 0.0148 | 1.17 |
| Cl a | 0.4131 | 0.9546 | 0.7292 | 0.0118 | 0.0124 | 0.0237 | 0.0160 | 1.26 |
| Cl a | 0.8696 | 0.0391 | 0.8225 | 0.0117 | 0.0123 | 0.0230 | 0.0157 | 1.24 |
| Cl a | 0.6907 | 0.7768 | 0.0425 | 0.0114 | 0.0116 | 0.0203 | 0.0144 | 1.14 |
| Cl a | 0.3514 | 0.4788 | 0.7002 | 0.0109 | 0.0124 | 0.0228 | 0.0154 | 1.21 |
| Cl a | 0.0257 | 0.8181 | 0.5973 | 0.0110 | 0.0135 | 0.0233 | 0.0159 | 1.26 |
| Cl a | 0.5444 | 0.6816 | 0.4685 | 0.0125 | 0.0131 | 0.0237 | 0.0165 | 1.30 |
| Cl a | 0.9320 | 0.3518 | 0.5853 | 0.0112 | 0.0126 | 0.0233 | 0.0157 | 1.24 |
| Cl a | 0.1438 | 0.9026 | 0.1455 | 0.0114 | 0.0114 | 0.0180 | 0.0136 | 1.07 |
| Cl a | 0.7467 | 0.2682 | 0.0587 | 0.0111 | 0.0129 | 0.0212 | 0.0151 | 1.19 |
| Cl a | 0.4772 | 0.2351 | 0.4857 | 0.0120 | 0.0129 | 0.0225 | 0.0158 | 1.25 |
| Cl a | 0.2018 | 0.3543 | 0.1436 | 0.0115 | 0.0124 | 0.0223 | 0.0154 | 1.21 |
| Cl a | 0.5826 | 0.0111 | 0.2558 | 0.0105 | 0.0125 | 0.0219 | 0.0150 | 1.18 |
| Cr a | 0.4526 | 0.0704 | 0.0889 | 0.0085 | 0.0099 | 0.0133 | 0.0106 | 0.84 |
| Cr a | 0.1210 | 0.7633 | 0.7615 | 0.0087 | 0.0105 | 0.0138 | 0.0110 | 0.87 |
| Cr a | 0.5562 | 0.8740 | 0.8866 | 0.0085 | 0.0099 | 0.0137 | 0.0107 | 0.84 |
| Cr a | 0.2360 | 0.5207 | 0.5355 | 0.0087 | 0.0104 | 0.0157 | 0.0116 | 0.91 |
| Cr a | 0.8887 | 0.1890 | 0.2189 | 0.0085 | 0.0097 | 0.0140 | 0.0107 | 0.85 |
| Cr a | 0.7914 | 0.3900 | 0.4191 | 0.0086 | 0.0101 | 0.0152 | 0.0113 | 0.89 |

| T (K) | Mean U of O | Mean U of Na | Mean U of Cl | Mean U of Cr |
| --- | --- | --- | --- | --- |
| 0 | 0.0035 | 0.0067 | 0.0031 | 0.0019 |
| 100 | 0.0058 | 0.0129 | 0.0060 | 0.0042 |
| 200 | 0.0093 | 0.0233 | 0.0105 | 0.0075 |
| 300 | 0.0132 | 0.0343 | 0.0153 | 0.0110 |
| 400 | 0.0171 | 0.0454 | 0.0202 | 0.0145 |
| 600 | 0.0252 | 0.0677 | 0.0300 | 0.0216 |
| 900 | 0.0374 | 0.1013 | 0.0449 | 0.0323 |

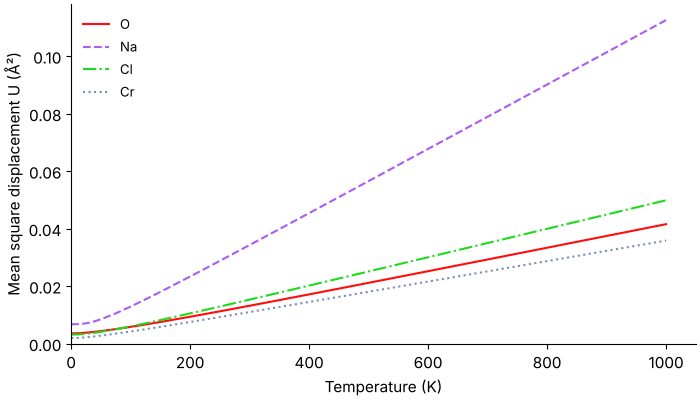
The harmonic mean square displacement along one direction in ordering S20, averaged over directions and over each element's atoms. What remains at 0 K is zero-point motion.

#### The strongest X-ray line, worked through

For 0 1 −1, d = 6.0634 Å, so 2θ = 14.60° and sin θ/λ = 0.0825 per Å. Each element's sum is over its atoms in the calculated cell of 26, and holds their phases and thermal factors.

| Element | f (electrons) | Sum, real part | Imaginary part |
| --- | --- | --- | --- |
| O | 7.47 | 1.377 | 1.425 |
| Na | 10.05 | −1.551 | 1.225 |
| Cl | 15.75 | 1.917 | −2.108 |
| Cr | 22.38 | 5.906 | −0.641 |

Adding f times each sum gives |F| = 159.0 electrons. The line's strength is |F|² times the number of equivalent reflections, 2, times the Lorentz and polarisation factor (1 + cos²2θ)/(sin²θ·cos θ) = 121.0. Neutrons have the same form without the factor 1 + cos²2θ.

#### Lines

From 2θ = 3.1° to 70°, 152 distinct reflections reach 1% of the strongest for X-rays or for neutrons. These are the 150 strongest. Reflections that overlap are listed apart.

| h k l | d (Å) | 2θ (°) | Equivalents | X-ray F (electrons) | X-ray strength (strongest = 100) | Neutron F (fm) | Neutron strength (strongest = 100) |
| --- | --- | --- | --- | --- | --- | --- | --- |
| 0 1 −1 | 6.0634 | 14.60 | 2 | 159.0 | 100.0 | 43.3 | 37.0 |
| 1 0 −1 | 5.1629 | 17.16 | 2 | 72.9 | 15.1 | 16.2 | 3.8 |
| 0 1 2 | 4.8552 | 18.26 | 2 | 69.1 | 11.9 | 20.4 | 5.3 |
| 1 1 1 | 4.8413 | 18.31 | 2 | 81.0 | 16.3 | 18.1 | 4.2 |
| 1 0 2 | 4.6722 | 18.98 | 2 | 71.5 | 11.8 | 18.2 | 3.9 |
| 0 0 3 | 4.3988 | 20.17 | 2 | 69.4 | 9.8 | 20.7 | 4.5 |
| 1 −1 0 | 4.1309 | 21.49 | 2 | 83.6 | 12.5 | 23.5 | 5.1 |
| 1 1 −2 | 3.7574 | 23.66 | 2 | 67.8 | 6.7 | 10.3 | 0.8 |
| 0 2 1 | 3.3794 | 26.35 | 2 | 55.4 | 3.6 | 13.9 | 1.2 |
| 1 2 0 | 3.2630 | 27.31 | 2 | 46.9 | 2.4 | 3.1 | 0.1 |
| 1 −1 3 | 3.1106 | 28.68 | 2 | 93.2 | 8.5 | 29.6 | 4.7 |
| 1 2 2 | 3.0392 | 29.36 | 2 | 11.0 | 0.1 | 14.8 | 1.1 |
| 0 2 −2 | 3.0317 | 29.44 | 2 | 76.0 | 5.3 | 118.7 | 71.3 |
| 2 0 1 | 2.9492 | 30.28 | 2 | 57.1 | 2.8 | 106.7 | 54.6 |
| −1 1 3 | 2.9209 | 30.58 | 2 | 72.2 | 4.4 | 19.6 | 1.8 |
| 1 1 4 | 2.9128 | 30.67 | 2 | 74.0 | 4.6 | 16.6 | 1.3 |
| 2 1 0 | 2.9119 | 30.68 | 2 | 166.3 | 23.3 | 68.6 | 22.0 |
| 1 −2 0 | 2.7736 | 32.25 | 2 | 43.3 | 1.4 | 24.4 | 2.5 |
| 1 0 −4 | 2.7464 | 32.58 | 2 | 104.9 | 8.2 | 138.4 | 80.2 |
| 1 2 3 | 2.7456 | 32.59 | 2 | 105.2 | 8.2 | 138.2 | 79.9 |
| 1 −2 1 | 2.7309 | 32.77 | 2 | 84.3 | 5.2 | 32.0 | 4.2 |
| −1 2 1 | 2.6981 | 33.18 | 2 | 44.1 | 1.4 | 24.2 | 2.4 |
| 0 2 −3 | 2.6837 | 33.36 | 2 | 18.8 | 0.2 | 18.5 | 1.4 |
| 1 −1 4 | 2.6609 | 33.66 | 2 | 30.4 | 0.6 | 19.7 | 1.5 |
| 2 1 3 | 2.5842 | 34.69 | 2 | 27.4 | 0.5 | 25.7 | 2.5 |
| 2 0 −2 | 2.5815 | 34.72 | 2 | 39.6 | 1.0 | 23.3 | 2.0 |
| −1 2 2 | 2.5299 | 35.45 | 2 | 258.6 | 41.2 | 147.9 | 78.2 |
| 1 0 5 | 2.5201 | 35.60 | 2 | 266.3 | 43.3 | 152.4 | 82.5 |
| 0 1 5 | 2.4922 | 36.01 | 2 | 43.6 | 1.1 | 8.9 | 0.3 |
| 2 2 0 | 2.4824 | 36.15 | 2 | 37.4 | 0.8 | 21.6 | 1.6 |
| −2 1 1 | 2.4616 | 36.47 | 2 | 17.5 | 0.2 | 27.8 | 2.6 |
| 2 −1 2 | 2.4515 | 36.63 | 2 | 40.3 | 0.9 | 72.8 | 17.9 |
| 1 2 4 | 2.4358 | 36.87 | 2 | 16.1 | 0.1 | 18.4 | 1.1 |
| 0 2 4 | 2.4276 | 37.00 | 2 | 62.6 | 2.2 | 11.6 | 0.4 |
| 2 2 2 | 2.4207 | 37.11 | 2 | 51.1 | 1.5 | 14.0 | 0.6 |
| 2 2 −1 | 2.3884 | 37.63 | 2 | 296.5 | 47.5 | 176.5 | 100.0 |
| 0 2 −4 | 2.3545 | 38.19 | 2 | 27.4 | 0.4 | 20.2 | 1.3 |
| 2 0 4 | 2.3361 | 38.51 | 2 | 40.4 | 0.8 | 33.6 | 3.5 |
| 0 3 0 | 2.3118 | 38.93 | 2 | 17.6 | 0.2 | 28.2 | 2.4 |
| 2 1 −3 | 2.2972 | 39.18 | 2 | 53.2 | 1.4 | 19.4 | 1.1 |
| 1 −1 5 | 2.2905 | 39.30 | 2 | 38.2 | 0.7 | 25.6 | 1.9 |
| 1 3 −1 | 2.2384 | 40.26 | 2 | 49.5 | 1.1 | 10.9 | 0.3 |
| 1 3 2 | 2.2258 | 40.50 | 2 | 91.7 | 3.9 | 13.9 | 0.5 |
| 1 1 −5 | 2.2230 | 40.55 | 2 | 94.7 | 4.1 | 14.9 | 0.6 |
| 0 0 6 | 2.1994 | 41.00 | 2 | 88.5 | 3.5 | 27.7 | 2.1 |
| 0 3 −2 | 2.1613 | 41.76 | 2 | 27.2 | 0.3 | 21.7 | 1.3 |
| 0 3 3 | 2.0727 | 43.63 | 2 | 72.6 | 2.0 | 23.1 | 1.3 |
| 0 2 −5 | 2.0699 | 43.70 | 2 | 34.8 | 0.5 | 35.1 | 3.0 |
| 2 −2 0 | 2.0655 | 43.79 | 2 | 76.7 | 2.3 | 43.8 | 4.7 |
| 1 −3 0 | 2.0288 | 44.63 | 2 | 34.7 | 0.4 | 22.3 | 1.2 |
| −2 2 1 | 2.0213 | 44.80 | 2 | 28.9 | 0.3 | 23.0 | 1.2 |
| 0 3 −3 | 2.0211 | 44.81 | 2 | 38.2 | 0.5 | 47.8 | 5.4 |
| 2 3 1 | 2.0163 | 44.92 | 2 | 61.8 | 1.4 | 31.3 | 2.3 |
| −1 3 1 | 2.0013 | 45.27 | 2 | 174.6 | 10.9 | 99.2 | 22.7 |
| 1 −1 6 | 1.9942 | 45.45 | 2 | 171.2 | 10.4 | 96.5 | 21.4 |
| 3 1 2 | 1.9739 | 45.94 | 2 | 78.9 | 2.2 | 32.1 | 2.3 |
| 3 0 0 | 1.9643 | 46.18 | 2 | 70.7 | 1.7 | 30.4 | 2.1 |
| 3 1 −1 | 1.9308 | 47.03 | 2 | 82.6 | 2.2 | 41.1 | 3.7 |
| 2 2 5 | 1.9267 | 47.13 | 2 | 59.6 | 1.2 | 7.9 | 0.1 |
| 2 −1 5 | 1.9205 | 47.29 | 2 | 77.3 | 1.9 | 46.1 | 4.6 |
| 2 −2 3 | 1.9166 | 47.40 | 2 | 187.3 | 11.3 | 109.9 | 25.8 |
| −1 2 5 | 1.8840 | 48.27 | 2 | 43.1 | 0.6 | 29.3 | 1.8 |
| 2 2 −4 | 1.8787 | 48.41 | 2 | 58.5 | 1.1 | 31.3 | 2.0 |
| 3 2 1 | 1.8775 | 48.45 | 2 | 65.7 | 1.3 | 33.8 | 2.4 |
| 3 0 3 | 1.8763 | 48.48 | 2 | 35.8 | 0.4 | 28.2 | 1.6 |
| 2 1 6 | 1.8734 | 48.56 | 2 | 61.1 | 1.1 | 22.4 | 1.0 |
| 2 3 −2 | 1.8664 | 48.75 | 2 | 77.0 | 1.8 | 15.4 | 0.5 |
| 1 1 7 | 1.8367 | 49.59 | 2 | 49.1 | 0.7 | 33.8 | 2.3 |
| −2 2 3 | 1.8259 | 49.91 | 2 | 64.2 | 1.2 | 26.8 | 1.4 |
| 1 3 −4 | 1.8237 | 49.97 | 2 | 76.3 | 1.7 | 32.8 | 2.1 |
| 3 −1 1 | 1.8123 | 50.31 | 2 | 15.7 | 0.1 | 24.4 | 1.1 |
| 1 4 0 | 1.7531 | 52.13 | 2 | 49.3 | 0.6 | 35.2 | 2.3 |
| 1 4 1 | 1.7529 | 52.14 | 2 | 205.5 | 11.0 | 144.2 | 37.9 |
| 1 2 −6 | 1.7500 | 52.23 | 2 | 213.6 | 11.8 | 149.5 | 40.6 |
| 0 4 0 | 1.7339 | 52.75 | 2 | 32.7 | 0.3 | 24.0 | 1.0 |
| 1 4 −1 | 1.7232 | 53.10 | 2 | 39.5 | 0.4 | 30.4 | 1.6 |
| 1 4 2 | 1.7225 | 53.13 | 2 | 44.8 | 0.5 | 32.1 | 1.8 |
| 3 0 −3 | 1.7210 | 53.18 | 2 | 187.0 | 8.7 | 125.6 | 27.8 |
| −1 3 4 | 1.7182 | 53.27 | 2 | 64.4 | 1.0 | 44.1 | 3.4 |
| 3 2 4 | 1.7175 | 53.30 | 2 | 191.0 | 9.0 | 128.6 | 29.1 |
| 0 4 −1 | 1.7123 | 53.47 | 2 | 51.6 | 0.7 | 28.6 | 1.4 |
| −3 1 2 | 1.6988 | 53.93 | 2 | 177.1 | 7.5 | 115.6 | 23.0 |
| 3 1 5 | 1.6941 | 54.09 | 2 | 173.5 | 7.2 | 113.0 | 21.9 |
| 2 0 7 | 1.6787 | 54.63 | 2 | 72.9 | 1.2 | 29.6 | 1.5 |
| 0 2 7 | 1.6780 | 54.65 | 2 | 213.9 | 10.7 | 156.6 | 41.4 |
| 2 −3 1 | 1.6709 | 54.90 | 2 | 64.2 | 1.0 | 43.3 | 3.1 |
| 1 4 −2 | 1.6675 | 55.03 | 2 | 68.6 | 1.1 | 34.3 | 2.0 |
| 1 0 8 | 1.6385 | 56.08 | 2 | 60.7 | 0.8 | 45.4 | 3.3 |
| 0 3 6 | 1.6184 | 56.84 | 2 | 89.3 | 1.7 | 45.3 | 3.3 |
| 0 1 8 | 1.6160 | 56.94 | 2 | 86.2 | 1.6 | 40.2 | 2.6 |
| 3 1 −4 | 1.6155 | 56.96 | 2 | 36.4 | 0.3 | 36.8 | 2.1 |
| 3 3 3 | 1.6138 | 57.02 | 2 | 36.8 | 0.3 | 34.4 | 1.9 |
| −2 3 2 | 1.6069 | 57.29 | 2 | 65.6 | 0.9 | 26.5 | 1.1 |
| 1 −4 0 | 1.5861 | 58.11 | 2 | 11.4 | 0.0 | 68.2 | 7.1 |
| 1 −2 7 | 1.5814 | 58.30 | 2 | 11.2 | 0.0 | 70.8 | 7.6 |
| 0 3 −6 | 1.5697 | 58.78 | 2 | 54.2 | 0.6 | 33.3 | 1.7 |
| −3 2 1 | 1.5622 | 59.09 | 2 | 6.5 | 0.0 | 56.4 | 4.7 |
| 3 0 6 | 1.5574 | 59.29 | 2 | 8.0 | 0.0 | 58.2 | 5.0 |
| 2 −2 6 | 1.5553 | 59.38 | 2 | 54.4 | 0.6 | 43.9 | 2.9 |
| 1 −4 2 | 1.5433 | 59.88 | 2 | 22.2 | 0.1 | 27.3 | 1.1 |
| 1 3 −6 | 1.5331 | 60.32 | 2 | 39.3 | 0.3 | 32.5 | 1.5 |
| 2 −3 4 | 1.5206 | 60.87 | 2 | 171.7 | 5.4 | 116.1 | 19.3 |
| 0 4 −4 | 1.5158 | 61.08 | 2 | 159.8 | 4.6 | 111.7 | 17.7 |
| 4 1 1 | 1.5099 | 61.35 | 2 | 30.5 | 0.2 | 79.6 | 8.9 |
| 0 2 8 | 1.5076 | 61.45 | 2 | 38.8 | 0.3 | 27.8 | 1.1 |
| −1 4 3 | 1.4906 | 62.23 | 2 | 28.5 | 0.1 | 30.1 | 1.2 |
| 2 4 −3 | 1.4854 | 62.48 | 2 | 44.5 | 0.3 | 106.1 | 15.5 |
| 4 0 2 | 1.4746 | 62.98 | 2 | 142.6 | 3.4 | 90.4 | 11.1 |
| 0 4 5 | 1.4699 | 63.21 | 2 | 35.6 | 0.2 | 92.1 | 11.5 |
| 0 0 9 | 1.4663 | 63.38 | 2 | 42.1 | 0.3 | 99.0 | 13.2 |
| −2 2 6 | 1.4605 | 63.66 | 2 | 26.5 | 0.1 | 82.5 | 9.1 |
| 2 2 8 | 1.4564 | 63.86 | 2 | 33.4 | 0.2 | 88.5 | 10.4 |
| 4 2 0 | 1.4559 | 63.89 | 2 | 17.0 | 0.0 | 77.6 | 8.0 |
| −2 1 7 | 1.4550 | 63.93 | 2 | 102.1 | 1.7 | 65.4 | 5.7 |
| 2 3 7 | 1.4527 | 64.04 | 2 | 97.5 | 1.6 | 60.3 | 4.8 |
| 2 4 5 | 1.4493 | 64.21 | 2 | 41.3 | 0.3 | 30.7 | 1.2 |
| 4 0 −1 | 1.4458 | 64.39 | 2 | 64.6 | 0.7 | 49.2 | 3.2 |
| 3 2 −5 | 1.4387 | 64.74 | 2 | 51.8 | 0.4 | 112.3 | 16.5 |
| 3 4 2 | 1.4384 | 64.76 | 2 | 52.4 | 0.4 | 111.7 | 16.3 |
| 4 2 3 | 1.4379 | 64.79 | 2 | 24.2 | 0.1 | 29.6 | 1.1 |
| 4 1 4 | 1.4329 | 65.04 | 2 | 71.7 | 0.8 | 55.5 | 4.0 |
| 0 4 −5 | 1.4292 | 65.23 | 2 | 36.2 | 0.2 | 29.7 | 1.1 |
| −1 4 4 | 1.4277 | 65.30 | 2 | 29.8 | 0.1 | 33.4 | 1.4 |
| −3 1 5 | 1.4258 | 65.40 | 2 | 58.7 | 0.5 | 47.0 | 2.8 |
| 4 1 −2 | 1.4234 | 65.53 | 2 | 13.6 | 0.0 | 32.9 | 1.4 |
| 2 2 −7 | 1.4218 | 65.61 | 2 | 74.0 | 0.8 | 37.6 | 1.8 |
| 3 2 7 | 1.4175 | 65.84 | 2 | 51.5 | 0.4 | 42.0 | 2.2 |
| 3 4 3 | 1.4136 | 66.04 | 2 | 18.7 | 0.1 | 29.9 | 1.1 |
| 1 −1 9 | 1.4101 | 66.22 | 2 | 24.4 | 0.1 | 33.4 | 1.4 |
| 1 5 0 | 1.4094 | 66.26 | 2 | 106.7 | 1.7 | 68.3 | 5.9 |
| 1 3 −7 | 1.4071 | 66.39 | 2 | 104.8 | 1.7 | 65.6 | 5.4 |
| 3 3 6 | 1.4055 | 66.47 | 2 | 55.2 | 0.5 | 47.5 | 2.8 |
| −1 2 8 | 1.3994 | 66.79 | 2 | 73.2 | 0.8 | 43.5 | 2.4 |
| 1 3 8 | 1.3914 | 67.23 | 2 | 83.1 | 1.0 | 50.4 | 3.1 |
| 4 −1 0 | 1.3900 | 67.31 | 2 | 58.3 | 0.5 | 46.8 | 2.7 |
| −3 2 4 | 1.3885 | 67.39 | 2 | 30.4 | 0.1 | 39.9 | 2.0 |
| 3 0 −6 | 1.3875 | 67.45 | 2 | 47.0 | 0.3 | 41.7 | 2.1 |
| −2 3 5 | 1.3872 | 67.46 | 2 | 35.8 | 0.2 | 71.0 | 6.2 |
| 2 1 9 | 1.3822 | 67.74 | 2 | 34.6 | 0.2 | 66.3 | 5.4 |
| 3 −3 0 | 1.3770 | 68.03 | 2 | 26.8 | 0.1 | 80.1 | 7.8 |
| 2 0 −8 | 1.3732 | 68.24 | 2 | 174.3 | 4.3 | 142.7 | 24.7 |
| 3 −1 7 | 1.3729 | 68.26 | 2 | 27.5 | 0.1 | 81.5 | 8.1 |
| 2 4 6 | 1.3728 | 68.27 | 2 | 171.9 | 4.2 | 141.3 | 24.2 |
| 4 3 2 | 1.3675 | 68.57 | 2 | 21.5 | 0.1 | 38.2 | 1.8 |
| 4 −1 3 | 1.3665 | 68.63 | 2 | 168.5 | 4.0 | 124.0 | 18.5 |
| 1 5 3 | 1.3657 | 68.67 | 2 | 57.2 | 0.5 | 45.4 | 2.5 |
| 3 1 8 | 1.3563 | 69.21 | 2 | 29.9 | 0.1 | 43.8 | 2.3 |
| −1 1 9 | 1.3552 | 69.28 | 2 | 74.6 | 0.8 | 41.2 | 2.0 |
| 4 0 5 | 1.3549 | 69.29 | 2 | 50.5 | 0.4 | 42.9 | 2.2 |
| 0 5 −2 | 1.3491 | 69.63 | 2 | 57.5 | 0.5 | 45.4 | 2.4 |

### Ordering F3-7

DFT's static cell, in P1, has a = 8.902, b = 9.002 and c = 13.955 Å, with α = 96.8°, β = 100.9° and γ = 98.6°. The thermal strain comes from the learned potential's phonons in twelve strained cells. To first order it is the elastic compliance times Σ E·γ/V, where E is a mode's energy with its zero-point part, γ its Grüneisen tensor and V the volume. At 300 K that gives 0.26%, 0.90% and 1.02% along a, b and c. The cell then has a = 8.925, b = 9.083 and c = 14.098 Å, with α = 97.4°, β = 100.4° and γ = 98.8°, which is 2.1% larger in volume. The fractional coordinates are left as DFT's.

#### Thermal motion

An atom of mass m has U = Σ E·e·e*/(m·ω²), averaged over the mesh's wave vectors and summed over the branches, where E is a mode's energy with its zero-point part and e the atom's part of its eigenvector. These come from the learned potential's harmonic phonons, on a mesh of 8×8×6. A finite mesh misses a little of the longest waves' motion. At 300 K the distinct sites have the following, in Å², with B = 8π²U for the mean.

| Element and Wyckoff letter | x | y | z | Least U | Middle | Greatest | Mean U | B |
| --- | --- | --- | --- | --- | --- | --- | --- | --- |
| O a | 0.8882 | 0.8326 | 0.8131 | 0.0110 | 0.0130 | 0.0188 | 0.0143 | 1.13 |
| O a | 0.3273 | 0.5438 | 0.0892 | 0.0105 | 0.0132 | 0.0206 | 0.0148 | 1.16 |
| O a | 0.4884 | 0.0252 | 0.4218 | 0.0109 | 0.0130 | 0.0203 | 0.0147 | 1.16 |
| O a | 0.8867 | 0.9372 | 0.2068 | 0.0108 | 0.0124 | 0.0208 | 0.0147 | 1.16 |
| Na a | 0.3194 | 0.6349 | 0.9493 | 0.0178 | 0.0274 | 0.0394 | 0.0282 | 2.23 |
| Na a | 0.9289 | 0.8377 | 0.3434 | 0.0166 | 0.0332 | 0.0498 | 0.0332 | 2.62 |
| Na a | 0.8272 | 0.0581 | 0.8452 | 0.0177 | 0.0279 | 0.0386 | 0.0281 | 2.22 |
| Na a | 0.4483 | 0.0965 | 0.2756 | 0.0169 | 0.0343 | 0.0360 | 0.0291 | 2.30 |
| Cl a | 0.6077 | 0.7518 | 0.9200 | 0.0122 | 0.0136 | 0.0260 | 0.0173 | 1.36 |
| Cl a | 0.2740 | 0.7512 | 0.2736 | 0.0131 | 0.0146 | 0.0243 | 0.0173 | 1.37 |
| Cl a | 0.9754 | 0.5455 | 0.3868 | 0.0117 | 0.0133 | 0.0237 | 0.0162 | 1.28 |
| Cl a | 0.1067 | 0.2025 | 0.3601 | 0.0127 | 0.0140 | 0.0239 | 0.0168 | 1.33 |
| Cl a | 0.5043 | 0.0859 | 0.8102 | 0.0116 | 0.0124 | 0.0216 | 0.0152 | 1.20 |
| Cl a | 0.2343 | 0.9196 | 0.9184 | 0.0114 | 0.0127 | 0.0211 | 0.0151 | 1.19 |
| Cl a | 0.1139 | 0.0593 | 0.7266 | 0.0124 | 0.0132 | 0.0217 | 0.0158 | 1.25 |
| Cl a | 0.9582 | 0.7463 | 0.0272 | 0.0123 | 0.0134 | 0.0242 | 0.0166 | 1.31 |
| Cl a | 0.2852 | 0.7335 | 0.7014 | 0.0122 | 0.0127 | 0.0218 | 0.0155 | 1.23 |
| Cl a | 0.9276 | 0.7186 | 0.6009 | 0.0123 | 0.0128 | 0.0226 | 0.0159 | 1.26 |
| Cl a | 0.2003 | 0.8797 | 0.4924 | 0.0120 | 0.0138 | 0.0199 | 0.0152 | 1.20 |
| Cl a | 0.5877 | 0.8941 | 0.5949 | 0.0129 | 0.0138 | 0.0225 | 0.0164 | 1.29 |
| Cl a | 0.6973 | 0.6012 | 0.1495 | 0.0131 | 0.0139 | 0.0262 | 0.0177 | 1.40 |
| Cl a | 0.3521 | 0.5766 | 0.4833 | 0.0128 | 0.0131 | 0.0235 | 0.0165 | 1.30 |
| Cl a | 0.0374 | 0.3940 | 0.1601 | 0.0125 | 0.0128 | 0.0240 | 0.0164 | 1.30 |
| Cl a | 0.4208 | 0.4070 | 0.2596 | 0.0122 | 0.0140 | 0.0242 | 0.0168 | 1.33 |
| Cl a | 0.1042 | 0.2672 | 0.9384 | 0.0119 | 0.0137 | 0.0202 | 0.0153 | 1.20 |
| Cl a | 0.7555 | 0.2248 | 0.2652 | 0.0118 | 0.0131 | 0.0261 | 0.0170 | 1.34 |
| Cl a | 0.6275 | 0.7384 | 0.3668 | 0.0118 | 0.0138 | 0.0274 | 0.0177 | 1.40 |
| Cl a | 0.0307 | 0.5687 | 0.8160 | 0.0119 | 0.0135 | 0.0196 | 0.0150 | 1.19 |
| Cl a | 0.7359 | 0.4124 | 0.9103 | 0.0122 | 0.0127 | 0.0230 | 0.0160 | 1.26 |
| Cl a | 0.6431 | 0.5579 | 0.7113 | 0.0118 | 0.0129 | 0.0214 | 0.0154 | 1.21 |
| Cl a | 0.3557 | 0.3878 | 0.8098 | 0.0119 | 0.0123 | 0.0226 | 0.0156 | 1.23 |
| Cl a | 0.4548 | 0.2509 | 0.0299 | 0.0124 | 0.0128 | 0.0233 | 0.0162 | 1.28 |
| Cl a | 0.7843 | 0.2370 | 0.6990 | 0.0119 | 0.0127 | 0.0193 | 0.0146 | 1.16 |
| Cl a | 0.4250 | 0.2247 | 0.5984 | 0.0124 | 0.0133 | 0.0224 | 0.0160 | 1.27 |
| Cl a | 0.6866 | 0.3592 | 0.4762 | 0.0128 | 0.0136 | 0.0221 | 0.0162 | 1.28 |
| Cl a | 0.0758 | 0.3942 | 0.5786 | 0.0119 | 0.0129 | 0.0229 | 0.0159 | 1.25 |
| Cl a | 0.1794 | 0.0863 | 0.1392 | 0.0120 | 0.0126 | 0.0191 | 0.0146 | 1.15 |
| Cl a | 0.7930 | 0.0787 | 0.0388 | 0.0126 | 0.0136 | 0.0237 | 0.0166 | 1.31 |
| Cl a | 0.8518 | 0.0684 | 0.4822 | 0.0117 | 0.0138 | 0.0239 | 0.0165 | 1.30 |
| Cl a | 0.5153 | 0.8757 | 0.1359 | 0.0128 | 0.0143 | 0.0236 | 0.0169 | 1.34 |
| Cr a | 0.2574 | 0.3450 | 0.1034 | 0.0094 | 0.0107 | 0.0153 | 0.0118 | 0.93 |
| Cr a | 0.0632 | 0.8083 | 0.7641 | 0.0098 | 0.0103 | 0.0145 | 0.0115 | 0.91 |
| Cr a | 0.2963 | 0.1610 | 0.8740 | 0.0096 | 0.0101 | 0.0144 | 0.0114 | 0.90 |
| Cr a | 0.1406 | 0.6414 | 0.5433 | 0.0096 | 0.0105 | 0.0153 | 0.0118 | 0.93 |
| Cr a | 0.4662 | 0.6439 | 0.2020 | 0.0093 | 0.0113 | 0.0164 | 0.0123 | 0.97 |
| Cr a | 0.4282 | 0.8246 | 0.4364 | 0.0097 | 0.0112 | 0.0162 | 0.0123 | 0.97 |
| Cr a | 0.7572 | 0.8369 | 0.0911 | 0.0098 | 0.0107 | 0.0166 | 0.0123 | 0.97 |
| Cr a | 0.5770 | 0.3218 | 0.7553 | 0.0097 | 0.0104 | 0.0147 | 0.0116 | 0.92 |
| Cr a | 0.8168 | 0.6606 | 0.8636 | 0.0094 | 0.0107 | 0.0156 | 0.0119 | 0.94 |
| Cr a | 0.6229 | 0.1252 | 0.5353 | 0.0098 | 0.0108 | 0.0156 | 0.0121 | 0.95 |
| Cr a | 0.9574 | 0.1381 | 0.1959 | 0.0097 | 0.0103 | 0.0156 | 0.0119 | 0.94 |
| Cr a | 0.9086 | 0.2995 | 0.4259 | 0.0095 | 0.0106 | 0.0158 | 0.0120 | 0.95 |

| T (K) | Mean U of O | Mean U of Na | Mean U of Cl | Mean U of Cr |
| --- | --- | --- | --- | --- |
| 0 | 0.0036 | 0.0061 | 0.0031 | 0.0020 |
| 100 | 0.0063 | 0.0113 | 0.0063 | 0.0045 |
| 200 | 0.0103 | 0.0202 | 0.0111 | 0.0081 |
| 300 | 0.0146 | 0.0296 | 0.0161 | 0.0119 |
| 400 | 0.0190 | 0.0392 | 0.0213 | 0.0157 |
| 600 | 0.0281 | 0.0584 | 0.0317 | 0.0235 |
| 900 | 0.0418 | 0.0873 | 0.0474 | 0.0351 |

#### The strongest X-ray line, worked through

For 1 −1 1, d = 6.0183 Å, so 2θ = 14.71° and sin θ/λ = 0.0831 per Å. Each element's sum is over its atoms in the calculated cell of 52, and holds their phases and thermal factors.

| Element | f (electrons) | Sum, real part | Imaginary part |
| --- | --- | --- | --- |
| O | 7.46 | 2.655 | −1.269 |
| Na | 10.04 | −2.996 | −1.701 |
| Cl | 15.73 | 3.563 | 2.461 |
| Cr | 22.36 | 11.746 | 1.706 |

Adding f times each sum gives |F| = 312.6 electrons. The line's strength is |F|² times the number of equivalent reflections, 2, times the Lorentz and polarisation factor (1 + cos²2θ)/(sin²θ·cos θ) = 119.1. Neutrons have the same form without the factor 1 + cos²2θ.

#### Lines

From 2θ = 3.1° to 70°, 165 distinct reflections reach 1% of the strongest for X-rays or for neutrons. These are the 150 strongest. Reflections that overlap are listed apart.

| h k l | d (Å) | 2θ (°) | Equivalents | X-ray F (electrons) | X-ray strength (strongest = 100) | Neutron F (fm) | Neutron strength (strongest = 100) |
| --- | --- | --- | --- | --- | --- | --- | --- |
| 1 −1 1 | 6.0183 | 14.71 | 2 | 312.6 | 100.0 | 83.0 | 41.1 |
| 1 1 −2 | 5.0005 | 17.72 | 2 | 134.5 | 12.6 | 33.2 | 4.6 |
| −1 1 2 | 4.9292 | 17.98 | 2 | 148.2 | 14.9 | 33.2 | 4.4 |
| 1 1 1 | 4.8618 | 18.23 | 2 | 139.3 | 12.8 | 37.9 | 5.6 |
| 0 0 3 | 4.5617 | 19.44 | 2 | 147.5 | 12.6 | 36.7 | 4.7 |
| 0 2 0 | 4.4303 | 20.03 | 2 | 142.3 | 11.0 | 37.6 | 4.6 |
| 2 0 −1 | 4.3828 | 20.25 | 2 | 152.3 | 12.3 | 34.0 | 3.7 |
| 0 2 −3 | 3.4681 | 25.67 | 2 | 161.2 | 8.4 | 41.6 | 3.5 |
| 2 0 2 | 3.3542 | 26.55 | 2 | 104.6 | 3.3 | 10.6 | 0.2 |
| −2 2 1 | 3.3430 | 26.64 | 2 | 132.3 | 5.2 | 24.6 | 1.1 |
| 1 −1 4 | 3.0127 | 29.63 | 2 | 157.1 | 5.9 | 42.8 | 2.8 |
| 2 −2 2 | 3.0091 | 29.66 | 2 | 152.0 | 5.5 | 237.5 | 86.5 |
| 2 0 −4 | 2.9968 | 29.79 | 2 | 43.5 | 0.4 | 93.7 | 13.4 |
| 1 −3 1 | 2.9513 | 30.26 | 2 | 78.5 | 1.4 | 14.3 | 0.3 |
| 0 2 3 | 2.9505 | 30.27 | 2 | 25.9 | 0.2 | 115.4 | 19.7 |
| 2 2 −1 | 2.9293 | 30.49 | 2 | 20.0 | 0.1 | 118.3 | 20.4 |
| 3 −1 0 | 2.8946 | 30.87 | 2 | 77.2 | 1.3 | 3.8 | 0.0 |
| 1 −3 2 | 2.8131 | 31.78 | 2 | 72.3 | 1.1 | 39.6 | 2.1 |
| 1 1 −5 | 2.7339 | 32.73 | 2 | 132.1 | 3.4 | 231.3 | 68.2 |
| 2 2 −3 | 2.7235 | 32.86 | 2 | 53.5 | 0.5 | 32.3 | 1.3 |
| 1 3 −1 | 2.7106 | 33.02 | 2 | 85.9 | 1.4 | 40.2 | 2.0 |
| 2 −2 3 | 2.6843 | 33.35 | 2 | 58.1 | 0.6 | 50.3 | 3.1 |
| 1 3 −2 | 2.6657 | 33.59 | 2 | 482.7 | 42.4 | 254.0 | 78.4 |
| 1 1 4 | 2.6656 | 33.59 | 2 | 500.6 | 45.6 | 265.7 | 85.7 |
| −3 1 3 | 2.6341 | 34.01 | 2 | 525.9 | 49.0 | 290.2 | 100.0 |
| −1 3 2 | 2.6332 | 34.02 | 2 | 154.3 | 4.2 | 240.0 | 68.4 |
| 3 1 0 | 2.6031 | 34.42 | 2 | 169.4 | 5.0 | 249.2 | 72.1 |
| −1 2 4 | 2.6023 | 34.44 | 2 | 42.7 | 0.3 | 31.8 | 1.2 |
| −1 1 5 | 2.5750 | 34.81 | 2 | 16.4 | 0.0 | 43.8 | 2.2 |
| −3 2 2 | 2.5435 | 35.26 | 2 | 59.3 | 0.6 | 32.2 | 1.1 |
| 1 3 −3 | 2.5317 | 35.43 | 2 | 112.5 | 2.1 | 65.6 | 4.7 |
| 2 −3 2 | 2.5045 | 35.83 | 2 | 50.9 | 0.4 | 38.6 | 1.6 |
| 2 −1 4 | 2.5033 | 35.84 | 2 | 41.4 | 0.3 | 33.3 | 1.2 |
| 2 2 −4 | 2.5003 | 35.89 | 2 | 22.2 | 0.1 | 42.1 | 1.9 |
| 1 0 5 | 2.4675 | 36.38 | 2 | 94.3 | 1.4 | 60.9 | 3.9 |
| 0 3 −4 | 2.4373 | 36.85 | 2 | 89.6 | 1.2 | 62.6 | 4.0 |
| 2 2 2 | 2.4309 | 36.95 | 2 | 106.2 | 1.7 | 15.9 | 0.3 |
| −3 2 3 | 2.3826 | 37.73 | 2 | 52.7 | 0.4 | 35.0 | 1.2 |
| 1 0 −6 | 2.3260 | 38.68 | 2 | 62.9 | 0.5 | 43.5 | 1.8 |
| 1 1 −6 | 2.3161 | 38.85 | 2 | 38.6 | 0.2 | 38.3 | 1.4 |
| 0 4 0 | 2.2151 | 40.70 | 2 | 149.5 | 2.7 | 49.4 | 2.1 |
| 0 4 −2 | 2.2140 | 40.72 | 2 | 62.3 | 0.5 | 38.3 | 1.3 |
| 1 −4 2 | 2.2058 | 40.88 | 2 | 70.6 | 0.6 | 55.6 | 2.6 |
| 4 0 −2 | 2.1914 | 41.16 | 2 | 129.7 | 2.0 | 49.3 | 2.0 |
| 0 2 −6 | 2.1747 | 41.49 | 2 | 235.0 | 6.3 | 81.3 | 5.5 |
| 1 2 −6 | 2.1644 | 41.70 | 2 | 52.0 | 0.3 | 45.2 | 1.7 |
| 1 3 −5 | 2.1385 | 42.23 | 2 | 120.4 | 1.6 | 49.5 | 2.0 |
| 0 4 −3 | 2.1314 | 42.37 | 2 | 400.0 | 17.5 | 238.0 | 45.2 |
| 2 −3 4 | 2.1247 | 42.51 | 2 | 57.6 | 0.4 | 45.2 | 1.6 |
| 2 0 5 | 2.1233 | 42.54 | 2 | 414.3 | 18.6 | 244.5 | 47.4 |
| 1 0 6 | 2.1015 | 43.01 | 2 | 84.7 | 0.8 | 62.5 | 3.0 |
| −2 4 1 | 2.0906 | 43.24 | 2 | 271.1 | 7.7 | 110.3 | 9.4 |
| −4 2 2 | 2.0756 | 43.57 | 2 | 420.2 | 18.1 | 246.1 | 46.0 |
| −3 3 3 | 2.0687 | 43.72 | 2 | 116.2 | 1.4 | 56.2 | 2.4 |
| 4 0 1 | 2.0680 | 43.74 | 2 | 289.3 | 8.5 | 121.8 | 11.2 |
| 3 1 3 | 2.0639 | 43.83 | 2 | 143.6 | 2.1 | 50.1 | 1.9 |
| 0 4 −4 | 2.0124 | 45.01 | 2 | 79.4 | 0.6 | 47.7 | 1.6 |
| 3 −3 3 | 2.0061 | 45.16 | 2 | 71.2 | 0.5 | 75.4 | 4.1 |
| 3 −2 4 | 2.0027 | 45.24 | 2 | 58.1 | 0.3 | 46.1 | 1.5 |
| 1 0 −7 | 1.9969 | 45.38 | 2 | 45.2 | 0.2 | 42.7 | 1.3 |
| 2 3 −5 | 1.9777 | 45.85 | 2 | 86.2 | 0.7 | 59.8 | 2.5 |
| −3 1 6 | 1.9425 | 46.73 | 2 | 151.6 | 2.0 | 64.3 | 2.8 |
| 4 −2 2 | 1.9373 | 46.86 | 2 | 58.5 | 0.3 | 43.7 | 1.3 |
| 3 −4 1 | 1.9131 | 47.49 | 2 | 52.7 | 0.2 | 44.9 | 1.3 |
| 0 2 6 | 1.9073 | 47.64 | 2 | 120.5 | 1.2 | 40.4 | 1.1 |
| 2 −1 6 | 1.9071 | 47.65 | 2 | 60.9 | 0.3 | 47.6 | 1.5 |
| 4 0 −5 | 1.8940 | 48.00 | 2 | 131.1 | 1.4 | 66.9 | 2.9 |
| 2 4 −1 | 1.8800 | 48.37 | 2 | 88.7 | 0.6 | 50.2 | 1.6 |
| 1 −1 7 | 1.8606 | 48.91 | 2 | 147.0 | 1.7 | 82.8 | 4.3 |
| 1 −5 1 | 1.8140 | 50.26 | 2 | 117.5 | 1.0 | 49.3 | 1.4 |
| 2 4 −4 | 1.7947 | 50.84 | 2 | 130.5 | 1.2 | 58.0 | 2.0 |
| −5 1 1 | 1.7812 | 51.25 | 2 | 108.1 | 0.8 | 46.2 | 1.2 |
| 2 4 1 | 1.7735 | 51.49 | 2 | 87.3 | 0.5 | 58.2 | 1.9 |
| 2 2 5 | 1.7733 | 51.49 | 2 | 125.7 | 1.1 | 79.2 | 3.6 |
| −4 2 5 | 1.7719 | 51.54 | 2 | 110.3 | 0.9 | 47.5 | 1.3 |
| 0 4 −6 | 1.7340 | 52.75 | 2 | 125.1 | 1.0 | 76.4 | 3.2 |
| −2 2 7 | 1.7254 | 53.03 | 2 | 406.4 | 10.8 | 287.4 | 45.0 |
| 4 2 −5 | 1.7127 | 53.46 | 2 | 409.9 | 10.8 | 292.9 | 46.1 |
| 2 3 4 | 1.7114 | 53.50 | 2 | 74.2 | 0.4 | 61.6 | 2.0 |
| 1 5 −2 | 1.7066 | 53.66 | 2 | 121.7 | 0.9 | 70.2 | 2.6 |
| 1 −3 7 | 1.7042 | 53.75 | 2 | 411.3 | 10.8 | 280.9 | 42.0 |
| 2 4 2 | 1.6868 | 54.34 | 2 | 413.8 | 10.6 | 300.5 | 47.3 |
| 1 −5 4 | 1.6790 | 54.62 | 2 | 42.9 | 0.1 | 77.0 | 3.1 |
| −1 1 8 | 1.6746 | 54.77 | 2 | 230.1 | 3.2 | 106.4 | 5.8 |
| 3 −1 6 | 1.6710 | 54.90 | 2 | 28.8 | 0.1 | 94.1 | 4.6 |
| 3 3 −6 | 1.6668 | 55.05 | 2 | 220.8 | 2.9 | 108.3 | 6.0 |
| −2 1 8 | 1.6566 | 55.42 | 2 | 91.6 | 0.5 | 76.0 | 2.9 |
| 3 4 −1 | 1.6544 | 55.50 | 2 | 67.2 | 0.3 | 54.4 | 1.5 |
| 0 5 2 | 1.6524 | 55.57 | 2 | 41.4 | 0.1 | 47.7 | 1.1 |
| 3 −5 0 | 1.6471 | 55.76 | 2 | 387.4 | 8.8 | 278.8 | 39.0 |
| −3 3 6 | 1.6431 | 55.92 | 2 | 188.9 | 2.1 | 65.7 | 2.2 |
| 3 −5 1 | 1.6415 | 55.97 | 2 | 108.8 | 0.7 | 75.3 | 2.8 |
| 5 −1 2 | 1.6323 | 56.32 | 2 | 394.1 | 8.9 | 290.1 | 41.6 |
| −5 3 1 | 1.6322 | 56.32 | 2 | 12.5 | 0.0 | 125.1 | 7.7 |
| −3 5 1 | 1.6292 | 56.43 | 2 | 75.3 | 0.3 | 59.6 | 1.8 |
| 5 1 −4 | 1.6284 | 56.46 | 2 | 170.2 | 1.6 | 53.3 | 1.4 |
| 1 5 1 | 1.6278 | 56.49 | 2 | 180.8 | 1.9 | 83.7 | 3.4 |
| 4 2 −6 | 1.6212 | 56.74 | 2 | 77.3 | 0.3 | 59.5 | 1.7 |
| 3 3 3 | 1.6206 | 56.76 | 2 | 170.7 | 1.6 | 70.1 | 2.4 |
| 5 −2 2 | 1.6123 | 57.08 | 2 | 77.3 | 0.3 | 58.6 | 1.7 |
| 1 −5 5 | 1.5950 | 57.75 | 2 | 21.9 | 0.0 | 53.6 | 1.4 |
| 3 −5 3 | 1.5652 | 58.96 | 2 | 100.3 | 0.5 | 51.8 | 1.2 |
| 5 −3 2 | 1.5438 | 59.86 | 2 | 118.1 | 0.7 | 56.4 | 1.4 |
| 1 −3 8 | 1.5431 | 59.89 | 2 | 82.0 | 0.3 | 73.8 | 2.4 |
| 0 0 9 | 1.5206 | 60.87 | 2 | 73.3 | 0.3 | 187.2 | 15.4 |
| −1 5 4 | 1.5201 | 60.89 | 2 | 81.8 | 0.3 | 56.1 | 1.4 |
| 2 4 −7 | 1.5177 | 61.00 | 2 | 67.2 | 0.2 | 174.3 | 13.3 |
| 4 −4 4 | 1.5046 | 61.59 | 2 | 309.6 | 4.5 | 217.7 | 20.4 |
| 4 0 −8 | 1.4984 | 61.87 | 2 | 24.4 | 0.0 | 114.8 | 5.6 |
| 0 6 −1 | 1.4940 | 62.07 | 2 | 40.6 | 0.1 | 73.1 | 2.3 |
| −2 1 9 | 1.4893 | 62.29 | 2 | 59.1 | 0.2 | 52.2 | 1.2 |
| 0 6 0 | 1.4768 | 62.88 | 2 | 71.6 | 0.2 | 179.2 | 13.4 |
| 0 4 6 | 1.4753 | 62.95 | 2 | 37.0 | 0.1 | 80.1 | 2.7 |
| −4 4 5 | 1.4742 | 63.00 | 2 | 92.6 | 0.4 | 212.1 | 18.8 |
| 4 1 5 | 1.4709 | 63.16 | 2 | 46.6 | 0.1 | 62.7 | 1.6 |
| 3 1 −9 | 1.4702 | 63.20 | 2 | 303.9 | 4.1 | 209.7 | 18.3 |
| 4 2 4 | 1.4661 | 63.39 | 2 | 79.9 | 0.3 | 196.7 | 16.0 |
| 4 4 −2 | 1.4646 | 63.46 | 2 | 45.5 | 0.1 | 62.0 | 1.6 |
| 6 0 −3 | 1.4609 | 63.64 | 2 | 94.3 | 0.4 | 218.2 | 19.6 |
| −2 6 1 | 1.4586 | 63.75 | 2 | 83.0 | 0.3 | 52.8 | 1.1 |
| 2 −5 6 | 1.4440 | 64.48 | 2 | 47.9 | 0.1 | 62.9 | 1.6 |
| −3 1 9 | 1.4403 | 64.66 | 2 | 117.1 | 0.6 | 79.7 | 2.6 |
| 6 0 0 | 1.4390 | 64.73 | 2 | 115.2 | 0.6 | 57.0 | 1.3 |
| −5 1 7 | 1.4384 | 64.76 | 2 | 49.8 | 0.1 | 173.6 | 12.1 |
| 1 3 7 | 1.4380 | 64.78 | 2 | 58.9 | 0.1 | 179.1 | 12.9 |
| 1 2 8 | 1.4351 | 64.93 | 2 | 47.5 | 0.1 | 67.6 | 1.8 |
| 3 5 −3 | 1.4331 | 65.03 | 2 | 70.7 | 0.2 | 183.2 | 13.4 |
| 1 6 −3 | 1.4282 | 65.28 | 2 | 64.9 | 0.2 | 65.7 | 1.7 |
| −1 5 5 | 1.4277 | 65.30 | 2 | 306.1 | 3.9 | 231.1 | 21.2 |
| −1 3 8 | 1.4266 | 65.36 | 2 | 87.8 | 0.3 | 58.7 | 1.4 |
| 4 2 −8 | 1.4261 | 65.39 | 2 | 139.5 | 0.8 | 99.1 | 3.9 |
| 4 −4 5 | 1.4241 | 65.49 | 2 | 84.4 | 0.3 | 74.2 | 2.2 |
| 2 4 −8 | 1.4188 | 65.76 | 2 | 35.2 | 0.1 | 67.6 | 1.8 |
| 5 3 −1 | 1.4133 | 66.05 | 2 | 301.7 | 3.7 | 238.9 | 22.2 |
| 3 5 −4 | 1.4133 | 66.06 | 2 | 26.0 | 0.0 | 55.1 | 1.2 |
| 5 3 −4 | 1.4073 | 66.37 | 2 | 127.9 | 0.7 | 98.9 | 3.8 |
| −2 4 7 | 1.4045 | 66.52 | 2 | 106.9 | 0.5 | 89.3 | 3.1 |
| 1 5 4 | 1.4037 | 66.57 | 2 | 148.2 | 0.9 | 95.7 | 3.5 |
| 2 0 −10 | 1.3891 | 67.36 | 2 | 93.8 | 0.3 | 74.6 | 2.1 |
| 0 1 −10 | 1.3864 | 67.51 | 2 | 34.8 | 0.0 | 66.3 | 1.7 |
| 4 4 1 | 1.3821 | 67.74 | 2 | 150.2 | 0.9 | 100.9 | 3.8 |
| 0 2 9 | 1.3723 | 68.30 | 2 | 31.3 | 0.0 | 67.5 | 1.7 |
| 2 2 −10 | 1.3670 | 68.60 | 2 | 290.3 | 3.1 | 208.5 | 16.1 |
| 4 1 6 | 1.3640 | 68.77 | 2 | 75.1 | 0.2 | 78.9 | 2.3 |
| 1 4 −9 | 1.3581 | 69.11 | 2 | 36.9 | 0.0 | 56.5 | 1.2 |
| 2 −6 5 | 1.3551 | 69.29 | 2 | 58.1 | 0.1 | 153.2 | 8.6 |
| 3 3 −9 | 1.3543 | 69.33 | 2 | 86.2 | 0.3 | 60.5 | 1.3 |
| 4 −2 7 | 1.3488 | 69.65 | 2 | 54.6 | 0.1 | 161.7 | 9.5 |
| 6 0 −6 | 1.3480 | 69.70 | 2 | 8.8 | 0.0 | 58.8 | 1.3 |
| 0 6 3 | 1.3433 | 69.98 | 2 | 107.2 | 0.4 | 59.1 | 1.3 |

### Limits

As a test, six supercells were drawn from the harmonic phonons' own distribution of displacements, with zero-point motion. This is the rms force that the harmonic constants miss in them, as a share of the whole, at the first of 100, 300 and 600 K where it passes 40%. A large share need not shift an element's mean frequency much.

| T (K) | All atoms of ordering S20 | O | Na | Cl | Cr |
| --- | --- | --- | --- | --- | --- |
| 300 | 22% | 17% | 40% | 23% | 22% |

| T (K) | All atoms of ordering F3-7 | O | Na | Cl | Cr |
| --- | --- | --- | --- | --- | --- |
| 300 | 23% | 23% | 44% | 22% | 22% |

Texture, absorption, anomalous scattering and diffuse scattering are left out. Each ordering is periodic, so lines that come only from its order would be weaker, broader or absent in a disordered sample. The neutron pattern is the nuclei's alone, with no magnetic lines. For Na in ordering S20 40% of the rms force isn't harmonic at 300 K, so that element's motion is rough from there. For Na in ordering F3-7 44% of the rms force isn't harmonic at 300 K, so that element's motion is rough from there. No separate long-range electric term is added to the phonons, so the splitting of longitudinal from transverse optical modes is missing at Γ and rough near it.

## Local structure and the atoms' vibrations of polymorph F3

The phonons here are calculated in the learned interatomic potential that was used for the structure search.

Total scattering and X-ray absorption fine structure see distances between atoms, blurred by vibration. Neighbours tend to move together, so the blur is less than their separate motions would give. For two atoms joined by the unit vector d, the mean square relative displacement is σ² = d·U₁·d + d·U₂·d − 2⟨(d·u₁)(d·u₂)⟩, where U is an atom's own mean square displacement and the last term is summed over all the phonons with their phases.

Polymorph F3 is an ensemble of orderings. This covers ordering S20 (P1, 26 atoms) and ordering F3-7 (P1, 52 atoms), which stand for 74% and 25% of its weight at 300 K, each for itself and for any uncalculated orderings that are assigned to it.

### Ordering S20

The phonons are the learned potential's, from a supercell of 260 atoms and a mesh of 12×10×6 wave vectors. Distances are those of its static structure, with no thermal expansion.

#### Near contacts

Each row is a set of contacts that symmetry makes equal, in the first shell of its two elements. Two elements are listed if their shortest distance is within 1.25 times the larger of their nearest-neighbour distances. A shell ends at the widest gap in their distances that begins within 1.35 times the shortest. σ² is in Å². The last column is the share of the two atoms' separate motion at 300 K that their moving together removes.

| Pair | Length (Å) | In the primitive cell | σ² at 20 K | σ² at 100 K | σ² at 200 K | σ² at 300 K | σ² at 450 K | σ² at 600 K | Correlation |
| --- | --- | --- | --- | --- | --- | --- | --- | --- | --- |
| Na–O | 2.210 | 1 | 0.0048 | 0.0050 | 0.0062 | 0.0079 | 0.0108 | 0.0139 | 71% |
| Na–O | 2.218 | 1 | 0.0049 | 0.0052 | 0.0065 | 0.0083 | 0.0113 | 0.0146 | 69% |
| Cl–O | 2.819 | 1 | 0.0037 | 0.0038 | 0.0046 | 0.0057 | 0.0076 | 0.0097 | 77% |
| Cl–O | 2.843 | 1 | 0.0038 | 0.0040 | 0.0048 | 0.0060 | 0.0081 | 0.0103 | 75% |
| Cl–O | 3.075 | 1 | 0.0053 | 0.0061 | 0.0083 | 0.0112 | 0.0158 | 0.0207 | 55% |
| Cl–O | 3.083 | 1 | 0.0054 | 0.0061 | 0.0084 | 0.0113 | 0.0161 | 0.0209 | 64% |
| Cl–O | 3.085 | 1 | 0.0053 | 0.0060 | 0.0083 | 0.0111 | 0.0157 | 0.0205 | 58% |
| Cl–O | 3.095 | 1 | 0.0054 | 0.0061 | 0.0083 | 0.0111 | 0.0157 | 0.0205 | 64% |
| Cl–O | 3.117 | 1 | 0.0053 | 0.0060 | 0.0083 | 0.0111 | 0.0157 | 0.0205 | 54% |
| Cl–O | 3.121 | 1 | 0.0054 | 0.0062 | 0.0086 | 0.0117 | 0.0165 | 0.0216 | 56% |
| Cl–O | 3.128 | 1 | 0.0056 | 0.0064 | 0.0089 | 0.0120 | 0.0170 | 0.0222 | 60% |
| Cl–O | 3.147 | 1 | 0.0056 | 0.0063 | 0.0088 | 0.0119 | 0.0169 | 0.0221 | 64% |
| Cl–O | 3.156 | 1 | 0.0048 | 0.0058 | 0.0082 | 0.0112 | 0.0158 | 0.0207 | 55% |
| Cl–O | 3.163 | 1 | 0.0048 | 0.0058 | 0.0083 | 0.0112 | 0.0159 | 0.0208 | 55% |
| Cl–O | 3.185 | 1 | 0.0048 | 0.0058 | 0.0082 | 0.0111 | 0.0158 | 0.0206 | 52% |
| Cl–O | 3.187 | 1 | 0.0047 | 0.0056 | 0.0079 | 0.0106 | 0.0150 | 0.0196 | 55% |
| Cr–O | 1.836 | 1 | 0.0022 | 0.0022 | 0.0023 | 0.0025 | 0.0030 | 0.0037 | 88% |
| Cr–O | 1.838 | 1 | 0.0022 | 0.0022 | 0.0023 | 0.0025 | 0.0031 | 0.0037 | 88% |
| Cr–O | 1.853 | 1 | 0.0023 | 0.0023 | 0.0024 | 0.0027 | 0.0032 | 0.0039 | 87% |
| Cr–O | 1.854 | 1 | 0.0023 | 0.0023 | 0.0024 | 0.0027 | 0.0032 | 0.0039 | 87% |
| Na–Cl | 2.790 | 1 | 0.0072 | 0.0094 | 0.0151 | 0.0214 | 0.0313 | 0.0414 | 48% |
| Na–Cl | 2.820 | 1 | 0.0063 | 0.0082 | 0.0127 | 0.0179 | 0.0261 | 0.0344 | 42% |
| Na–Cl | 2.841 | 1 | 0.0065 | 0.0085 | 0.0134 | 0.0190 | 0.0277 | 0.0365 | 41% |
| Na–Cl | 2.845 | 1 | 0.0082 | 0.0116 | 0.0193 | 0.0278 | 0.0408 | 0.0541 | 41% |
| Na–Cl | 2.873 | 1 | 0.0095 | 0.0152 | 0.0265 | 0.0385 | 0.0570 | 0.0756 | 39% |
| Na–Cl | 2.945 | 1 | 0.0085 | 0.0125 | 0.0210 | 0.0304 | 0.0448 | 0.0594 | 32% |
| Na–Cl | 2.959 | 1 | 0.0088 | 0.0131 | 0.0223 | 0.0323 | 0.0476 | 0.0631 | 29% |
| Na–Cl | 2.960 | 1 | 0.0108 | 0.0189 | 0.0338 | 0.0496 | 0.0735 | 0.0977 | 25% |
| Na–Cl | 2.970 | 1 | 0.0103 | 0.0176 | 0.0313 | 0.0458 | 0.0680 | 0.0902 | 27% |
| Na–Cl | 3.133 | 1 | 0.0116 | 0.0212 | 0.0384 | 0.0564 | 0.0837 | 0.1113 | 14% |
| Na–Cl | 3.337 | 1 | 0.0129 | 0.0243 | 0.0445 | 0.0656 | 0.0976 | 0.1297 | 6% |
| Na–Cl | 3.397 | 1 | 0.0126 | 0.0235 | 0.0428 | 0.0631 | 0.0938 | 0.1247 | 8% |
| Na–Cl | 3.477 | 1 | 0.0128 | 0.0240 | 0.0440 | 0.0647 | 0.0963 | 0.1281 | 8% |
| Na–Cl | 3.488 | 1 | 0.0121 | 0.0222 | 0.0403 | 0.0593 | 0.0881 | 0.1171 | 9% |
| Cr–Cl | 2.317 | 1 | 0.0025 | 0.0025 | 0.0031 | 0.0039 | 0.0053 | 0.0069 | 84% |
| Cr–Cl | 2.318 | 1 | 0.0024 | 0.0025 | 0.0030 | 0.0038 | 0.0052 | 0.0067 | 83% |
| Cr–Cl | 2.319 | 1 | 0.0025 | 0.0025 | 0.0030 | 0.0039 | 0.0053 | 0.0068 | 82% |
| Cr–Cl | 2.327 | 1 | 0.0025 | 0.0025 | 0.0031 | 0.0039 | 0.0054 | 0.0070 | 84% |
| Cr–Cl | 2.331 | 1 | 0.0025 | 0.0026 | 0.0032 | 0.0041 | 0.0056 | 0.0073 | 84% |
| Cr–Cl | 2.334 | 1 | 0.0025 | 0.0026 | 0.0032 | 0.0041 | 0.0056 | 0.0072 | 82% |
| Cr–Cl | 2.335 | 1 | 0.0025 | 0.0026 | 0.0032 | 0.0041 | 0.0056 | 0.0073 | 83% |
| Cr–Cl | 2.338 | 1 | 0.0025 | 0.0026 | 0.0032 | 0.0041 | 0.0057 | 0.0074 | 82% |
| Cr–Cl | 2.343 | 1 | 0.0026 | 0.0027 | 0.0033 | 0.0042 | 0.0058 | 0.0075 | 81% |
| Cr–Cl | 2.345 | 1 | 0.0026 | 0.0027 | 0.0033 | 0.0042 | 0.0058 | 0.0076 | 83% |
| Cr–Cl | 2.346 | 1 | 0.0026 | 0.0027 | 0.0033 | 0.0043 | 0.0059 | 0.0077 | 82% |
| Cr–Cl | 2.348 | 1 | 0.0026 | 0.0027 | 0.0033 | 0.0043 | 0.0059 | 0.0077 | 82% |
| Cr–Cl | 2.350 | 1 | 0.0026 | 0.0027 | 0.0034 | 0.0043 | 0.0060 | 0.0077 | 81% |
| Cr–Cl | 2.351 | 1 | 0.0026 | 0.0028 | 0.0034 | 0.0044 | 0.0062 | 0.0080 | 81% |
| Cr–Cl | 2.351 | 1 | 0.0027 | 0.0028 | 0.0035 | 0.0046 | 0.0063 | 0.0082 | 81% |
| Cr–Cl | 2.353 | 1 | 0.0027 | 0.0028 | 0.0035 | 0.0045 | 0.0062 | 0.0081 | 82% |
| Cr–Cl | 2.360 | 1 | 0.0027 | 0.0028 | 0.0035 | 0.0045 | 0.0062 | 0.0081 | 80% |
| Cr–Cl | 2.361 | 1 | 0.0027 | 0.0028 | 0.0035 | 0.0046 | 0.0064 | 0.0082 | 80% |
| Cr–Cl | 2.363 | 1 | 0.0027 | 0.0028 | 0.0035 | 0.0045 | 0.0063 | 0.0081 | 80% |
| Cr–Cl | 2.364 | 1 | 0.0027 | 0.0028 | 0.0035 | 0.0046 | 0.0063 | 0.0082 | 80% |
| Cr–Cl | 2.365 | 1 | 0.0027 | 0.0028 | 0.0035 | 0.0046 | 0.0064 | 0.0083 | 82% |
| Cr–Cl | 2.372 | 1 | 0.0028 | 0.0029 | 0.0037 | 0.0048 | 0.0067 | 0.0087 | 79% |
| Cr–Cl | 2.374 | 1 | 0.0027 | 0.0029 | 0.0036 | 0.0047 | 0.0066 | 0.0085 | 81% |
| Cr–Cl | 2.376 | 1 | 0.0028 | 0.0030 | 0.0038 | 0.0050 | 0.0070 | 0.0091 | 78% |
| Cr–Cl | 2.376 | 1 | 0.0028 | 0.0030 | 0.0039 | 0.0051 | 0.0071 | 0.0092 | 79% |
| Cr–Cl | 2.384 | 1 | 0.0028 | 0.0030 | 0.0039 | 0.0051 | 0.0072 | 0.0093 | 80% |
| Cr–Cl | 2.395 | 1 | 0.0028 | 0.0030 | 0.0039 | 0.0051 | 0.0072 | 0.0093 | 77% |
| Cr–Cl | 2.408 | 1 | 0.0031 | 0.0033 | 0.0044 | 0.0059 | 0.0084 | 0.0109 | 76% |
| Cr–Cl | 2.433 | 1 | 0.0030 | 0.0032 | 0.0043 | 0.0057 | 0.0080 | 0.0104 | 74% |
| Cr–Cl | 2.440 | 1 | 0.0030 | 0.0033 | 0.0044 | 0.0058 | 0.0082 | 0.0107 | 74% |
| Cr–Cl | 2.462 | 1 | 0.0031 | 0.0034 | 0.0046 | 0.0062 | 0.0088 | 0.0114 | 72% |
| Cr–Cl | 2.464 | 1 | 0.0031 | 0.0034 | 0.0047 | 0.0063 | 0.0089 | 0.0116 | 72% |

Where a shell is narrow, a measurement sees its thermal σ² and the static variance of its lengths added together. By kind, and split at any gap of over 0.2 Å, these are:

| Pair | Contacts in the primitive cell | Mean length (Å) | Static variance (Å²) | Thermal σ² at 20 K (Å²) | At 300 K | Range of lengths (Å) | Range of σ² at 300 K |
| --- | --- | --- | --- | --- | --- | --- | --- |
| Na–O | 2 | 2.214 | 0.0000 | 0.0048 | 0.0081 | 2.210 to 2.218 | 0.0079 to 0.0083 |
| Cl–O from 2.82 Å | 2 | 2.831 | 0.0001 | 0.0038 | 0.0058 | 2.819 to 2.843 | 0.0057 to 0.0060 |
| Cl–O from 3.08 Å | 12 | 3.128 | 0.0014 | 0.0052 | 0.0113 | 3.075 to 3.187 | 0.0106 to 0.0120 |
| Cr–O | 4 | 1.845 | 0.0001 | 0.0023 | 0.0026 | 1.836 to 1.854 | 0.0025 to 0.0027 |
| Na–Cl from 2.79 Å | 10 | 2.914 | 0.0092 | 0.0088 | 0.0339 | 2.790 to 3.133 | 0.0179 to 0.0564 |
| Na–Cl from 3.34 Å | 4 | 3.425 | 0.0038 | 0.0126 | 0.0632 | 3.337 to 3.488 | 0.0593 to 0.0656 |
| Cr–Cl | 32 | 2.366 | 0.0015 | 0.0027 | 0.0047 | 2.317 to 2.464 | 0.0038 to 0.0063 |

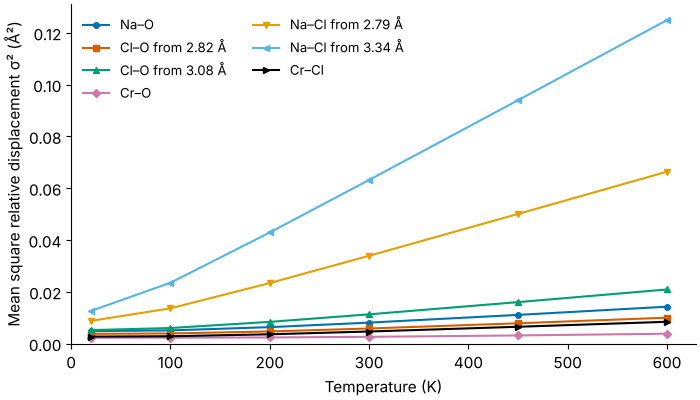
The mean σ² of each kind of near contact in ordering S20. A stiff bond has a small value that rises slowly.

#### Pair distribution

Every pair within 13.5 Å adds a Gaussian of variance σ² at its distance. With ρᵢⱼ(r) the pairs of two elements per Å and per atom, each counted from both of its atoms, ρ the atoms per Å³ and w an element's weight, G(r) = Σ wᵢ·wⱼ·ρᵢⱼ(r)/(⟨w⟩²·r) − 4πr·ρ. Here ρ = 1/20.781. For X-rays w is taken as the atomic number, and for neutrons it is the natural element's scattering length in pymatgen's table. At 300 K, in 1/Å²:

| r (Å) | X-rays | neutrons |
| --- | --- | --- |
| 1.20 | −0.73 | −0.73 |
| 1.30 | −0.79 | −0.79 |
| 1.40 | −0.85 | −0.85 |
| 1.50 | −0.91 | −0.91 |
| 1.60 | −0.97 | −0.97 |
| 1.70 | −1.01 | −1.02 |
| 1.80 | −0.52 | −0.75 |
| 1.90 | −0.70 | −0.88 |
| 2.00 | −1.19 | −1.20 |
| 2.10 | −1.22 | −1.21 |
| 2.20 | −0.59 | −0.91 |
| 2.30 | 4.27 | 1.30 |
| 2.40 | 4.62 | 1.40 |
| 2.50 | −0.01 | −0.79 |
| 2.60 | −1.31 | −1.39 |
| 2.70 | −1.37 | −1.33 |
| 2.80 | −1.24 | −1.08 |
| 2.90 | −1.18 | −1.06 |
| 3.00 | −0.58 | −0.64 |
| 3.10 | −0.07 | 0.84 |
| 3.20 | 0.72 | 2.72 |
| 3.30 | 1.51 | 3.87 |
| 3.40 | 2.22 | 4.04 |
| 3.50 | 2.09 | 2.74 |
| 3.60 | 0.59 | 0.94 |
| 3.70 | −0.74 | −0.25 |
| 3.80 | −1.22 | −0.77 |
| 3.90 | −1.17 | −0.97 |
| 4.00 | −0.86 | −0.99 |
| 4.10 | −0.44 | −0.85 |
| 4.20 | 0.08 | −0.48 |
| 4.30 | 0.08 | −0.41 |
| 4.40 | −0.64 | −0.96 |
| 4.50 | −1.22 | −1.30 |
| 4.60 | −0.99 | −0.67 |
| 4.70 | −0.57 | 0.02 |
| 4.80 | −1.08 | −0.96 |
| 4.90 | −1.40 | −1.66 |
| 5.00 | −1.42 | −1.73 |
| 5.10 | −1.31 | −1.70 |
| 5.20 | −0.64 | −1.36 |
| 5.30 | 0.82 | −0.52 |
| 5.40 | 1.73 | 0.24 |
| 5.50 | 1.49 | 0.63 |
| 5.60 | 1.30 | 1.20 |
| 5.70 | 1.65 | 2.11 |
| 5.80 | 1.85 | 2.89 |
| 5.90 | 1.73 | 3.02 |
| 6.00 | 1.30 | 2.23 |
| 6.10 | 0.27 | 0.80 |
| 6.20 | −0.74 | −0.46 |
| 6.30 | −1.24 | −1.15 |
| 6.40 | −1.46 | −1.42 |
| 6.50 | −1.47 | −1.35 |
| 6.60 | −1.18 | −0.97 |
| 6.70 | −0.60 | −0.39 |
| 6.80 | 0.11 | 0.26 |
| 6.90 | 0.70 | 0.66 |
| 7.00 | 0.85 | 0.59 |
| 7.10 | 0.69 | 0.28 |
| 7.20 | 0.58 | 0.03 |
| 7.30 | 0.42 | −0.13 |
| 7.40 | 0.20 | −0.13 |
| 7.50 | 0.05 | −0.04 |
| 7.60 | 0.01 | −0.14 |
| 7.70 | 0.08 | −0.28 |
| 7.80 | 0.07 | −0.36 |
| 7.90 | −0.06 | −0.48 |
| 8.00 | −0.25 | −0.69 |

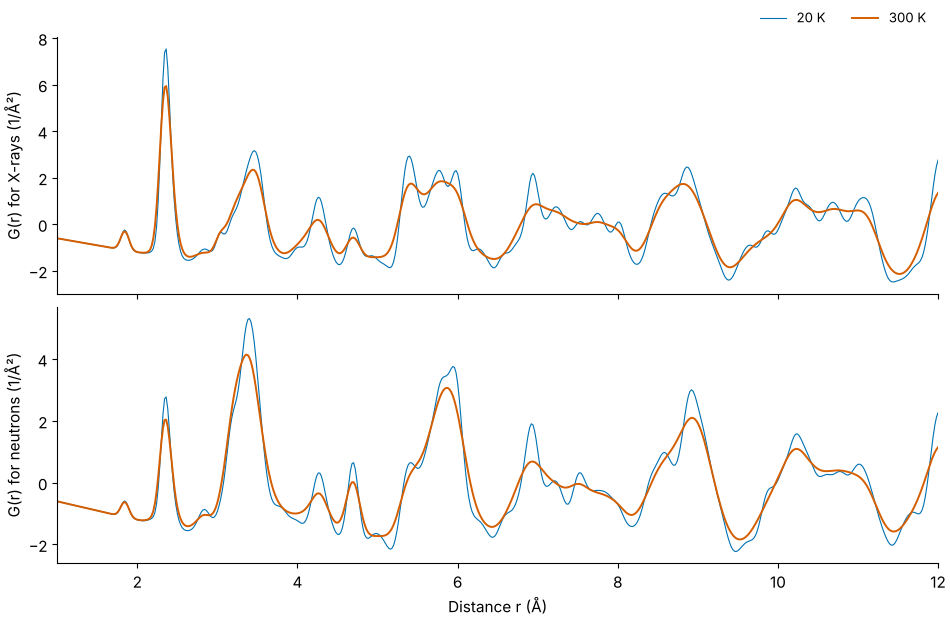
The reduced pair distribution function of ordering S20 at 20 and 300 K, weighted for X-rays and for neutrons. The peaks' widths come from harmonic vibration alone, with no instrument's blur.

#### Kinetic energies and isotopes

An atom's kinetic energy K is half of its share of every mode's energy, and its mean force constant is its mass times its mean square angular frequency. K exceeds the classical 3kT/2 by an amount that, when hot, goes as the force constant over the mass, so among one element's sites the stiffest draws the heavy isotopes most. Modes too soft to count elsewhere are given their classical energy here. For a nominal isotope one unit heavier than the element's mean mass m, whether or not it has one, ln β = (K/kT − 3/2)/(m + 1), to first order in the mass. For the first site below at 300 K that is (54.594/25.852 − 1.5)/(16.00 + 1) = 35.99×10⁻³. Between two phases at equilibrium the difference of their 1000 ln β is the vibrational part of the fractionation, per thousand. In the heaviest elements the nucleus's size matters more.

| Element | Atoms | Nearest neighbour (Å) | K at 20 K (meV) | K at 300 K | K at 600 K | Force constant (N/m) | 1000 ln β at 300 K | At 600 K |
| --- | --- | --- | --- | --- | --- | --- | --- | --- |
| O | 1 | 1.838 | 41.606 | 54.594 | 86.174 | 226 | 35.99 | 9.81 |
| O | 1 | 1.836 | 41.667 | 54.646 | 86.205 | 227 | 36.11 | 9.84 |
| Na | 1 | 2.218 | 12.880 | 40.547 | 78.455 | 33 | 2.85 | 0.72 |
| Na | 1 | 2.210 | 13.364 | 40.686 | 78.526 | 36 | 3.08 | 0.78 |
| Cl | 1 | 2.334 | 19.214 | 42.425 | 79.419 | 105 | 3.87 | 0.99 |
| Cl | 1 | 2.318 | 19.623 | 42.703 | 79.569 | 114 | 4.17 | 1.07 |
| Cl | 1 | 2.346 | 18.747 | 42.147 | 79.273 | 97 | 3.58 | 0.91 |
| Cl | 1 | 2.360 | 18.923 | 42.276 | 79.341 | 101 | 3.71 | 0.95 |
| Cl | 1 | 2.335 | 18.956 | 42.387 | 79.401 | 104 | 3.83 | 0.98 |
| Cl | 1 | 2.348 | 18.932 | 42.319 | 79.364 | 102 | 3.76 | 0.96 |
| Cl | 1 | 2.343 | 19.391 | 42.502 | 79.461 | 108 | 3.95 | 1.01 |
| Cl | 1 | 2.338 | 19.331 | 42.478 | 79.447 | 107 | 3.93 | 1.00 |
| Cl | 1 | 2.319 | 19.240 | 42.484 | 79.451 | 107 | 3.93 | 1.01 |
| Cl | 1 | 2.345 | 18.808 | 42.304 | 79.357 | 102 | 3.74 | 0.96 |
| Cl | 1 | 2.317 | 18.737 | 42.240 | 79.324 | 100 | 3.67 | 0.94 |
| Cl | 1 | 2.351 | 18.761 | 42.142 | 79.270 | 97 | 3.57 | 0.91 |
| Cl | 1 | 2.372 | 18.554 | 42.143 | 79.272 | 97 | 3.57 | 0.91 |
| Cl | 1 | 2.331 | 19.262 | 42.474 | 79.446 | 107 | 3.92 | 1.00 |
| Cl | 1 | 2.363 | 18.343 | 42.072 | 79.235 | 95 | 3.50 | 0.89 |
| Cl | 1 | 2.351 | 18.574 | 42.143 | 79.272 | 97 | 3.57 | 0.91 |
| Cr | 1 | 1.854 | 24.699 | 44.988 | 80.799 | 272 | 4.53 | 1.18 |
| Cr | 1 | 2.319 | 24.001 | 44.463 | 80.489 | 244 | 4.15 | 1.07 |
| Cr | 1 | 1.838 | 24.281 | 44.851 | 80.734 | 266 | 4.43 | 1.16 |
| Cr | 1 | 2.317 | 23.870 | 44.405 | 80.458 | 242 | 4.11 | 1.06 |
| Cr | 1 | 1.836 | 24.321 | 44.876 | 80.747 | 268 | 4.45 | 1.16 |
| Cr | 1 | 1.853 | 24.497 | 44.912 | 80.759 | 268 | 4.48 | 1.17 |

### Ordering F3-7

The phonons are the learned potential's, from a supercell of 312 atoms and a mesh of 8×8×6 wave vectors. Distances are those of its static structure, with no thermal expansion.

#### Near contacts

Each row is a set of contacts that symmetry makes equal, in the first shell of its two elements. Two elements are listed if their shortest distance is within 1.25 times the larger of their nearest-neighbour distances. A shell ends at the widest gap in their distances that begins within 1.35 times the shortest. σ² is in Å². The last column is the share of the two atoms' separate motion at 300 K that their moving together removes.

| Pair | Length (Å) | In the primitive cell | σ² at 20 K | σ² at 100 K | σ² at 200 K | σ² at 300 K | σ² at 450 K | σ² at 600 K | Correlation |
| --- | --- | --- | --- | --- | --- | --- | --- | --- | --- |
| Na–O | 2.199 | 1 | 0.0047 | 0.0050 | 0.0062 | 0.0079 | 0.0107 | 0.0138 | 75% |
| Na–O | 2.203 | 1 | 0.0048 | 0.0051 | 0.0064 | 0.0082 | 0.0113 | 0.0145 | 74% |
| Na–O | 2.205 | 1 | 0.0048 | 0.0051 | 0.0063 | 0.0080 | 0.0110 | 0.0141 | 74% |
| Na–O | 2.209 | 1 | 0.0049 | 0.0052 | 0.0065 | 0.0083 | 0.0113 | 0.0146 | 74% |
| Cl–O | 2.820 | 1 | 0.0038 | 0.0040 | 0.0048 | 0.0060 | 0.0081 | 0.0103 | 78% |
| Cl–O | 2.822 | 1 | 0.0038 | 0.0040 | 0.0048 | 0.0060 | 0.0080 | 0.0103 | 79% |
| Cl–O | 2.834 | 1 | 0.0038 | 0.0040 | 0.0048 | 0.0060 | 0.0081 | 0.0103 | 78% |
| Cl–O | 2.840 | 1 | 0.0038 | 0.0039 | 0.0047 | 0.0059 | 0.0079 | 0.0101 | 79% |
| Cl–O | 3.048 | 1 | 0.0052 | 0.0059 | 0.0080 | 0.0108 | 0.0152 | 0.0198 | 58% |
| Cl–O | 3.075 | 1 | 0.0052 | 0.0059 | 0.0081 | 0.0109 | 0.0154 | 0.0201 | 61% |
| Cl–O | 3.083 | 1 | 0.0055 | 0.0063 | 0.0087 | 0.0117 | 0.0165 | 0.0216 | 68% |
| Cl–O | 3.084 | 1 | 0.0056 | 0.0063 | 0.0087 | 0.0117 | 0.0167 | 0.0218 | 64% |
| Cl–O | 3.087 | 1 | 0.0053 | 0.0060 | 0.0083 | 0.0111 | 0.0157 | 0.0205 | 60% |
| Cl–O | 3.089 | 1 | 0.0054 | 0.0061 | 0.0085 | 0.0114 | 0.0161 | 0.0210 | 59% |
| Cl–O | 3.097 | 1 | 0.0055 | 0.0062 | 0.0086 | 0.0116 | 0.0165 | 0.0215 | 68% |
| Cl–O | 3.100 | 1 | 0.0056 | 0.0064 | 0.0088 | 0.0119 | 0.0169 | 0.0220 | 65% |
| Cl–O | 3.106 | 1 | 0.0053 | 0.0059 | 0.0081 | 0.0108 | 0.0153 | 0.0199 | 60% |
| Cl–O | 3.117 | 1 | 0.0052 | 0.0059 | 0.0080 | 0.0107 | 0.0151 | 0.0196 | 61% |
| Cl–O | 3.123 | 1 | 0.0053 | 0.0060 | 0.0083 | 0.0111 | 0.0157 | 0.0205 | 59% |
| Cl–O | 3.123 | 1 | 0.0047 | 0.0055 | 0.0078 | 0.0105 | 0.0149 | 0.0194 | 57% |
| Cl–O | 3.128 | 1 | 0.0057 | 0.0065 | 0.0091 | 0.0123 | 0.0175 | 0.0229 | 65% |
| Cl–O | 3.133 | 1 | 0.0056 | 0.0063 | 0.0088 | 0.0119 | 0.0168 | 0.0220 | 66% |
| Cl–O | 3.139 | 1 | 0.0055 | 0.0064 | 0.0089 | 0.0121 | 0.0172 | 0.0224 | 58% |
| Cl–O | 3.148 | 1 | 0.0047 | 0.0056 | 0.0079 | 0.0107 | 0.0151 | 0.0197 | 59% |
| Cl–O | 3.150 | 1 | 0.0047 | 0.0056 | 0.0080 | 0.0108 | 0.0153 | 0.0200 | 58% |
| Cl–O | 3.153 | 1 | 0.0048 | 0.0057 | 0.0081 | 0.0109 | 0.0155 | 0.0202 | 58% |
| Cl–O | 3.163 | 1 | 0.0047 | 0.0057 | 0.0081 | 0.0109 | 0.0155 | 0.0202 | 58% |
| Cl–O | 3.181 | 1 | 0.0057 | 0.0066 | 0.0092 | 0.0125 | 0.0178 | 0.0233 | 66% |
| Cl–O | 3.183 | 1 | 0.0047 | 0.0058 | 0.0084 | 0.0113 | 0.0161 | 0.0210 | 58% |
| Cl–O | 3.185 | 1 | 0.0048 | 0.0058 | 0.0083 | 0.0112 | 0.0159 | 0.0208 | 58% |
| Cl–O | 3.204 | 1 | 0.0058 | 0.0067 | 0.0094 | 0.0128 | 0.0183 | 0.0240 | 64% |
| Cl–O | 3.206 | 1 | 0.0049 | 0.0059 | 0.0086 | 0.0117 | 0.0167 | 0.0218 | 55% |
| Cr–O | 1.836 | 1 | 0.0022 | 0.0022 | 0.0023 | 0.0025 | 0.0030 | 0.0036 | 89% |
| Cr–O | 1.839 | 1 | 0.0022 | 0.0022 | 0.0023 | 0.0026 | 0.0031 | 0.0037 | 89% |
| Cr–O | 1.844 | 1 | 0.0023 | 0.0023 | 0.0024 | 0.0026 | 0.0031 | 0.0038 | 89% |
| Cr–O | 1.844 | 1 | 0.0023 | 0.0023 | 0.0024 | 0.0026 | 0.0031 | 0.0038 | 89% |
| Cr–O | 1.848 | 1 | 0.0023 | 0.0023 | 0.0024 | 0.0026 | 0.0032 | 0.0038 | 88% |
| Cr–O | 1.849 | 1 | 0.0023 | 0.0023 | 0.0024 | 0.0026 | 0.0032 | 0.0039 | 89% |
| Cr–O | 1.849 | 1 | 0.0023 | 0.0023 | 0.0024 | 0.0026 | 0.0032 | 0.0039 | 89% |
| Cr–O | 1.855 | 1 | 0.0023 | 0.0023 | 0.0024 | 0.0027 | 0.0033 | 0.0040 | 88% |
| Na–Cl | 2.759 | 1 | 0.0070 | 0.0089 | 0.0140 | 0.0199 | 0.0290 | 0.0383 | 54% |
| Na–Cl | 2.759 | 1 | 0.0065 | 0.0081 | 0.0125 | 0.0176 | 0.0256 | 0.0338 | 58% |
| Na–Cl | 2.760 | 1 | 0.0065 | 0.0081 | 0.0124 | 0.0174 | 0.0254 | 0.0335 | 58% |
| Na–Cl | 2.775 | 1 | 0.0070 | 0.0091 | 0.0144 | 0.0205 | 0.0299 | 0.0395 | 51% |
| Na–Cl | 2.789 | 1 | 0.0076 | 0.0103 | 0.0169 | 0.0242 | 0.0354 | 0.0469 | 50% |
| Na–Cl | 2.814 | 1 | 0.0071 | 0.0092 | 0.0145 | 0.0206 | 0.0302 | 0.0399 | 51% |
| Na–Cl | 2.825 | 1 | 0.0072 | 0.0095 | 0.0152 | 0.0216 | 0.0317 | 0.0418 | 51% |
| Na–Cl | 2.826 | 1 | 0.0080 | 0.0111 | 0.0183 | 0.0263 | 0.0387 | 0.0513 | 48% |
| Na–Cl | 2.846 | 1 | 0.0081 | 0.0114 | 0.0191 | 0.0274 | 0.0404 | 0.0534 | 44% |
| Na–Cl | 2.847 | 1 | 0.0077 | 0.0107 | 0.0176 | 0.0253 | 0.0371 | 0.0491 | 44% |
| Na–Cl | 2.860 | 1 | 0.0076 | 0.0111 | 0.0185 | 0.0266 | 0.0392 | 0.0518 | 42% |
| Na–Cl | 2.863 | 1 | 0.0086 | 0.0125 | 0.0212 | 0.0306 | 0.0451 | 0.0598 | 42% |
| Na–Cl | 2.875 | 1 | 0.0080 | 0.0115 | 0.0192 | 0.0277 | 0.0407 | 0.0539 | 39% |
| Na–Cl | 2.883 | 1 | 0.0087 | 0.0129 | 0.0219 | 0.0317 | 0.0467 | 0.0619 | 40% |
| Na–Cl | 2.893 | 1 | 0.0081 | 0.0116 | 0.0195 | 0.0281 | 0.0414 | 0.0548 | 39% |
| Na–Cl | 2.916 | 1 | 0.0099 | 0.0162 | 0.0284 | 0.0414 | 0.0614 | 0.0814 | 35% |
| Cr–Cl | 2.303 | 1 | 0.0024 | 0.0024 | 0.0029 | 0.0037 | 0.0050 | 0.0064 | 85% |
| Cr–Cl | 2.317 | 1 | 0.0025 | 0.0025 | 0.0031 | 0.0039 | 0.0054 | 0.0069 | 84% |
| Cr–Cl | 2.318 | 1 | 0.0025 | 0.0025 | 0.0031 | 0.0039 | 0.0053 | 0.0069 | 85% |
| Cr–Cl | 2.324 | 1 | 0.0025 | 0.0025 | 0.0031 | 0.0039 | 0.0054 | 0.0070 | 84% |
| Cr–Cl | 2.325 | 1 | 0.0025 | 0.0025 | 0.0031 | 0.0039 | 0.0054 | 0.0070 | 85% |
| Cr–Cl | 2.325 | 1 | 0.0025 | 0.0026 | 0.0032 | 0.0040 | 0.0056 | 0.0072 | 84% |
| Cr–Cl | 2.326 | 1 | 0.0025 | 0.0026 | 0.0031 | 0.0039 | 0.0054 | 0.0070 | 83% |
| Cr–Cl | 2.326 | 1 | 0.0025 | 0.0026 | 0.0031 | 0.0040 | 0.0055 | 0.0071 | 84% |
| Cr–Cl | 2.327 | 1 | 0.0025 | 0.0026 | 0.0032 | 0.0040 | 0.0055 | 0.0071 | 85% |
| Cr–Cl | 2.330 | 1 | 0.0025 | 0.0026 | 0.0031 | 0.0040 | 0.0055 | 0.0071 | 84% |
| Cr–Cl | 2.332 | 1 | 0.0026 | 0.0026 | 0.0032 | 0.0042 | 0.0057 | 0.0074 | 83% |
| Cr–Cl | 2.332 | 1 | 0.0025 | 0.0026 | 0.0032 | 0.0040 | 0.0055 | 0.0071 | 84% |
| Cr–Cl | 2.333 | 1 | 0.0025 | 0.0026 | 0.0032 | 0.0041 | 0.0057 | 0.0073 | 83% |
| Cr–Cl | 2.340 | 1 | 0.0026 | 0.0026 | 0.0033 | 0.0042 | 0.0058 | 0.0074 | 83% |
| Cr–Cl | 2.341 | 1 | 0.0026 | 0.0027 | 0.0033 | 0.0042 | 0.0059 | 0.0076 | 82% |
| Cr–Cl | 2.342 | 1 | 0.0026 | 0.0027 | 0.0033 | 0.0043 | 0.0059 | 0.0076 | 84% |
| Cr–Cl | 2.343 | 1 | 0.0026 | 0.0027 | 0.0033 | 0.0042 | 0.0058 | 0.0076 | 82% |
| Cr–Cl | 2.343 | 1 | 0.0025 | 0.0026 | 0.0033 | 0.0042 | 0.0058 | 0.0074 | 83% |
| Cr–Cl | 2.345 | 1 | 0.0027 | 0.0028 | 0.0035 | 0.0045 | 0.0063 | 0.0081 | 84% |
| Cr–Cl | 2.346 | 1 | 0.0026 | 0.0027 | 0.0033 | 0.0043 | 0.0060 | 0.0077 | 81% |
| Cr–Cl | 2.346 | 1 | 0.0026 | 0.0028 | 0.0034 | 0.0044 | 0.0062 | 0.0080 | 82% |
| Cr–Cl | 2.347 | 1 | 0.0026 | 0.0027 | 0.0033 | 0.0042 | 0.0058 | 0.0075 | 83% |
| Cr–Cl | 2.348 | 1 | 0.0026 | 0.0027 | 0.0033 | 0.0043 | 0.0059 | 0.0077 | 83% |
| Cr–Cl | 2.348 | 1 | 0.0026 | 0.0027 | 0.0033 | 0.0043 | 0.0059 | 0.0077 | 82% |
| Cr–Cl | 2.348 | 1 | 0.0026 | 0.0027 | 0.0034 | 0.0044 | 0.0060 | 0.0078 | 83% |
| Cr–Cl | 2.351 | 1 | 0.0026 | 0.0027 | 0.0033 | 0.0043 | 0.0059 | 0.0077 | 83% |
| Cr–Cl | 2.351 | 1 | 0.0026 | 0.0027 | 0.0033 | 0.0043 | 0.0060 | 0.0077 | 82% |
| Cr–Cl | 2.351 | 1 | 0.0027 | 0.0028 | 0.0035 | 0.0045 | 0.0063 | 0.0081 | 83% |
| Cr–Cl | 2.352 | 1 | 0.0026 | 0.0027 | 0.0034 | 0.0044 | 0.0061 | 0.0079 | 82% |
| Cr–Cl | 2.353 | 1 | 0.0026 | 0.0027 | 0.0034 | 0.0044 | 0.0061 | 0.0079 | 82% |
| Cr–Cl | 2.355 | 1 | 0.0026 | 0.0027 | 0.0034 | 0.0043 | 0.0060 | 0.0078 | 83% |
| Cr–Cl | 2.359 | 1 | 0.0027 | 0.0028 | 0.0036 | 0.0046 | 0.0064 | 0.0084 | 83% |
| Cr–Cl | 2.359 | 1 | 0.0027 | 0.0028 | 0.0036 | 0.0046 | 0.0064 | 0.0083 | 83% |
| Cr–Cl | 2.363 | 1 | 0.0027 | 0.0028 | 0.0036 | 0.0047 | 0.0065 | 0.0084 | 81% |
| Cr–Cl | 2.363 | 1 | 0.0027 | 0.0028 | 0.0036 | 0.0046 | 0.0064 | 0.0083 | 82% |
| Cr–Cl | 2.364 | 1 | 0.0027 | 0.0029 | 0.0036 | 0.0047 | 0.0066 | 0.0085 | 81% |
| Cr–Cl | 2.364 | 1 | 0.0027 | 0.0028 | 0.0035 | 0.0045 | 0.0062 | 0.0081 | 81% |
| Cr–Cl | 2.365 | 1 | 0.0027 | 0.0028 | 0.0035 | 0.0046 | 0.0063 | 0.0082 | 82% |
| Cr–Cl | 2.365 | 1 | 0.0027 | 0.0028 | 0.0035 | 0.0045 | 0.0062 | 0.0081 | 81% |
| Cr–Cl | 2.365 | 1 | 0.0027 | 0.0028 | 0.0035 | 0.0046 | 0.0064 | 0.0083 | 83% |
| Cr–Cl | 2.371 | 1 | 0.0027 | 0.0028 | 0.0036 | 0.0047 | 0.0065 | 0.0084 | 81% |
| Cr–Cl | 2.372 | 1 | 0.0027 | 0.0029 | 0.0036 | 0.0047 | 0.0066 | 0.0085 | 81% |
| Cr–Cl | 2.372 | 1 | 0.0028 | 0.0029 | 0.0038 | 0.0049 | 0.0069 | 0.0089 | 82% |
| Cr–Cl | 2.374 | 1 | 0.0027 | 0.0028 | 0.0036 | 0.0047 | 0.0065 | 0.0084 | 80% |
| Cr–Cl | 2.375 | 1 | 0.0027 | 0.0029 | 0.0037 | 0.0048 | 0.0066 | 0.0086 | 82% |
| Cr–Cl | 2.375 | 1 | 0.0027 | 0.0029 | 0.0037 | 0.0048 | 0.0067 | 0.0086 | 81% |
| Cr–Cl | 2.376 | 1 | 0.0027 | 0.0029 | 0.0037 | 0.0048 | 0.0066 | 0.0086 | 81% |
| Cr–Cl | 2.377 | 1 | 0.0028 | 0.0029 | 0.0038 | 0.0049 | 0.0069 | 0.0089 | 81% |
| Cr–Cl | 2.387 | 1 | 0.0028 | 0.0030 | 0.0038 | 0.0050 | 0.0070 | 0.0091 | 81% |
| Cr–Cl | 2.388 | 1 | 0.0030 | 0.0032 | 0.0042 | 0.0056 | 0.0079 | 0.0103 | 80% |
| Cr–Cl | 2.392 | 1 | 0.0029 | 0.0031 | 0.0040 | 0.0053 | 0.0074 | 0.0097 | 80% |
| Cr–Cl | 2.393 | 1 | 0.0029 | 0.0031 | 0.0040 | 0.0052 | 0.0073 | 0.0095 | 78% |
| Cr–Cl | 2.394 | 1 | 0.0029 | 0.0031 | 0.0040 | 0.0053 | 0.0075 | 0.0098 | 80% |
| Cr–Cl | 2.396 | 1 | 0.0029 | 0.0031 | 0.0040 | 0.0052 | 0.0073 | 0.0095 | 79% |
| Cr–Cl | 2.399 | 1 | 0.0029 | 0.0031 | 0.0040 | 0.0052 | 0.0073 | 0.0095 | 79% |
| Cr–Cl | 2.406 | 1 | 0.0030 | 0.0032 | 0.0042 | 0.0056 | 0.0079 | 0.0103 | 80% |
| Cr–Cl | 2.425 | 1 | 0.0029 | 0.0031 | 0.0041 | 0.0055 | 0.0077 | 0.0100 | 78% |
| Cr–Cl | 2.428 | 1 | 0.0030 | 0.0032 | 0.0042 | 0.0056 | 0.0078 | 0.0102 | 77% |
| Cr–Cl | 2.433 | 1 | 0.0030 | 0.0032 | 0.0042 | 0.0057 | 0.0080 | 0.0104 | 77% |
| Cr–Cl | 2.439 | 1 | 0.0030 | 0.0033 | 0.0044 | 0.0059 | 0.0083 | 0.0108 | 77% |
| Cr–Cl | 2.443 | 1 | 0.0030 | 0.0033 | 0.0044 | 0.0058 | 0.0083 | 0.0108 | 76% |
| Cr–Cl | 2.453 | 1 | 0.0031 | 0.0033 | 0.0045 | 0.0060 | 0.0085 | 0.0111 | 75% |
| Cr–Cl | 2.457 | 1 | 0.0031 | 0.0033 | 0.0045 | 0.0060 | 0.0085 | 0.0111 | 75% |
| Cr–Cl | 2.460 | 1 | 0.0032 | 0.0035 | 0.0047 | 0.0064 | 0.0090 | 0.0118 | 75% |

Where a shell is narrow, a measurement sees its thermal σ² and the static variance of its lengths added together. By kind, and split at any gap of over 0.2 Å, these are:

| Pair | Contacts in the primitive cell | Mean length (Å) | Static variance (Å²) | Thermal σ² at 20 K (Å²) | At 300 K | Range of lengths (Å) | Range of σ² at 300 K |
| --- | --- | --- | --- | --- | --- | --- | --- |
| Na–O | 4 | 2.204 | 0.0000 | 0.0048 | 0.0081 | 2.199 to 2.209 | 0.0079 to 0.0083 |
| Cl–O from 2.82 Å | 4 | 2.829 | 0.0001 | 0.0038 | 0.0060 | 2.820 to 2.840 | 0.0059 to 0.0060 |
| Cl–O from 3.05 Å | 24 | 3.129 | 0.0018 | 0.0052 | 0.0114 | 3.048 to 3.206 | 0.0105 to 0.0128 |
| Cr–O | 8 | 1.846 | 0.0000 | 0.0023 | 0.0026 | 1.836 to 1.855 | 0.0025 to 0.0027 |
| Na–Cl | 16 | 2.831 | 0.0024 | 0.0077 | 0.0254 | 2.759 to 2.916 | 0.0174 to 0.0414 |
| Cr–Cl | 64 | 2.366 | 0.0013 | 0.0027 | 0.0047 | 2.303 to 2.460 | 0.0037 to 0.0064 |

#### Pair distribution

Every pair within 13.5 Å adds a Gaussian of variance σ² at its distance. With ρᵢⱼ(r) the pairs of two elements per Å and per atom, each counted from both of its atoms, ρ the atoms per Å³ and w an element's weight, G(r) = Σ wᵢ·wⱼ·ρᵢⱼ(r)/(⟨w⟩²·r) − 4πr·ρ. Here ρ = 1/20.652. For X-rays w is taken as the atomic number, and for neutrons it is the natural element's scattering length in pymatgen's table. At 300 K, in 1/Å²:

| r (Å) | X-rays | neutrons |
| --- | --- | --- |
| 1.20 | −0.73 | −0.73 |
| 1.30 | −0.79 | −0.79 |
| 1.40 | −0.85 | −0.85 |
| 1.50 | −0.91 | −0.91 |
| 1.60 | −0.97 | −0.97 |
| 1.70 | −1.02 | −1.02 |
| 1.80 | −0.53 | −0.75 |
| 1.90 | −0.71 | −0.88 |
| 2.00 | −1.20 | −1.20 |
| 2.10 | −1.22 | −1.21 |
| 2.20 | −0.61 | −0.92 |
| 2.30 | 4.18 | 1.25 |
| 2.40 | 4.71 | 1.44 |
| 2.50 | −0.01 | −0.79 |
| 2.60 | −1.31 | −1.38 |
| 2.70 | −1.34 | −1.30 |
| 2.80 | −1.25 | −1.08 |
| 2.90 | −1.27 | −1.12 |
| 3.00 | −0.75 | −0.74 |
| 3.10 | −0.09 | 0.73 |
| 3.20 | 0.65 | 2.62 |
| 3.30 | 1.45 | 3.80 |
| 3.40 | 2.11 | 3.85 |
| 3.50 | 2.00 | 2.58 |
| 3.60 | 0.68 | 1.18 |
| 3.70 | −0.37 | 0.37 |
| 3.80 | −0.76 | −0.09 |
| 3.90 | −0.80 | −0.44 |
| 4.00 | −0.67 | −0.76 |
| 4.10 | −0.48 | −0.98 |
| 4.20 | −0.20 | −0.93 |
| 4.30 | −0.35 | −1.07 |
| 4.40 | −1.12 | −1.64 |
| 4.50 | −1.71 | −1.89 |
| 4.60 | −1.45 | −1.14 |
| 4.70 | −0.77 | −0.15 |
| 4.80 | −0.67 | −0.58 |
| 4.90 | −0.32 | −0.77 |
| 5.00 | 0.01 | −0.57 |
| 5.10 | −0.11 | −0.64 |
| 5.20 | −0.17 | −0.79 |
| 5.30 | 0.39 | −0.65 |
| 5.40 | 0.61 | −0.56 |
| 5.50 | 0.06 | −0.60 |
| 5.60 | −0.03 | −0.10 |
| 5.70 | 0.66 | 1.09 |
| 5.80 | 1.47 | 2.41 |
| 5.90 | 1.97 | 3.07 |
| 6.00 | 1.79 | 2.62 |
| 6.10 | 0.74 | 1.39 |
| 6.20 | −0.65 | 0.02 |
| 6.30 | −1.65 | −1.00 |
| 6.40 | −2.03 | −1.40 |
| 6.50 | −1.63 | −1.08 |
| 6.60 | −0.43 | −0.14 |
| 6.70 | 1.22 | 1.02 |
| 6.80 | 2.50 | 1.77 |
| 6.90 | 2.73 | 1.68 |
| 7.00 | 1.96 | 0.88 |
| 7.10 | 0.85 | −0.10 |
| 7.20 | −0.03 | −0.84 |
| 7.30 | −0.60 | −1.21 |
| 7.40 | −0.93 | −1.18 |
| 7.50 | −1.13 | −0.95 |
| 7.60 | −1.32 | −0.95 |
| 7.70 | −1.49 | −1.14 |
| 7.80 | −1.66 | −1.37 |
| 7.90 | −1.72 | −1.54 |
| 8.00 | −1.53 | −1.49 |

#### Kinetic energies and isotopes

An atom's kinetic energy K is half of its share of every mode's energy, and its mean force constant is its mass times its mean square angular frequency. K exceeds the classical 3kT/2 by an amount that, when hot, goes as the force constant over the mass, so among one element's sites the stiffest draws the heavy isotopes most. Modes too soft to count elsewhere are given their classical energy here. For a nominal isotope one unit heavier than the element's mean mass m, whether or not it has one, ln β = (K/kT − 3/2)/(m + 1), to first order in the mass. For the first site below at 300 K that is (54.625/25.852 − 1.5)/(16.00 + 1) = 36.06×10⁻³. Between two phases at equilibrium the difference of their 1000 ln β is the vibrational part of the fractionation, per thousand. In the heaviest elements the nucleus's size matters more.

| Element | Atoms | Nearest neighbour (Å) | K at 20 K (meV) | K at 300 K | K at 600 K | Force constant (N/m) | 1000 ln β at 300 K | At 600 K |
| --- | --- | --- | --- | --- | --- | --- | --- | --- |
| O | 1 | 1.844 | 41.699 | 54.625 | 86.188 | 226 | 36.06 | 9.82 |
| O | 1 | 1.844 | 41.501 | 54.543 | 86.145 | 225 | 35.87 | 9.77 |
| O | 1 | 1.836 | 41.962 | 54.861 | 86.332 | 230 | 36.60 | 9.99 |
| O | 1 | 1.839 | 41.587 | 54.610 | 86.185 | 226 | 36.03 | 9.82 |
| Na | 1 | 2.209 | 14.001 | 40.757 | 78.561 | 37 | 3.19 | 0.81 |
| Na | 1 | 2.205 | 13.353 | 40.659 | 78.513 | 35 | 3.03 | 0.77 |
| Na | 1 | 2.203 | 14.148 | 40.808 | 78.588 | 38 | 3.27 | 0.83 |
| Na | 1 | 2.199 | 13.990 | 40.794 | 78.581 | 38 | 3.25 | 0.83 |
| Cl | 1 | 2.365 | 18.200 | 42.017 | 79.206 | 93 | 3.44 | 0.88 |
| Cl | 1 | 2.375 | 18.017 | 41.984 | 79.190 | 92 | 3.40 | 0.87 |
| Cl | 1 | 2.353 | 19.140 | 42.381 | 79.395 | 104 | 3.82 | 0.98 |
| Cl | 1 | 2.359 | 18.509 | 42.173 | 79.288 | 98 | 3.60 | 0.92 |
| Cl | 1 | 2.346 | 19.337 | 42.419 | 79.414 | 105 | 3.86 | 0.99 |
| Cl | 1 | 2.341 | 19.079 | 42.338 | 79.373 | 103 | 3.78 | 0.96 |
| Cl | 1 | 2.348 | 18.894 | 42.317 | 79.364 | 102 | 3.76 | 0.96 |
| Cl | 1 | 2.345 | 18.883 | 42.314 | 79.362 | 102 | 3.75 | 0.96 |
| Cl | 1 | 2.317 | 18.763 | 42.237 | 79.322 | 100 | 3.67 | 0.94 |
| Cl | 1 | 2.346 | 19.228 | 42.435 | 79.425 | 106 | 3.88 | 0.99 |
| Cl | 1 | 2.351 | 19.277 | 42.349 | 79.377 | 103 | 3.79 | 0.97 |
| Cl | 1 | 2.325 | 19.320 | 42.535 | 79.480 | 109 | 3.99 | 1.02 |
| Cl | 1 | 2.372 | 18.208 | 42.087 | 79.244 | 96 | 3.51 | 0.90 |
| Cl | 1 | 2.318 | 18.858 | 42.293 | 79.351 | 102 | 3.73 | 0.95 |
| Cl | 1 | 2.325 | 18.633 | 42.217 | 79.312 | 99 | 3.65 | 0.93 |
| Cl | 1 | 2.330 | 18.971 | 42.401 | 79.409 | 105 | 3.84 | 0.98 |
| Cl | 1 | 2.343 | 19.033 | 42.311 | 79.359 | 102 | 3.75 | 0.96 |
| Cl | 1 | 2.352 | 19.038 | 42.365 | 79.388 | 104 | 3.81 | 0.97 |
| Cl | 1 | 2.359 | 18.352 | 42.103 | 79.251 | 96 | 3.53 | 0.90 |
| Cl | 1 | 2.347 | 19.733 | 42.584 | 79.502 | 110 | 4.04 | 1.03 |
| Cl | 1 | 2.324 | 18.896 | 42.281 | 79.344 | 101 | 3.72 | 0.95 |
| Cl | 1 | 2.303 | 19.663 | 42.625 | 79.525 | 112 | 4.08 | 1.04 |
| Cl | 1 | 2.348 | 19.417 | 42.470 | 79.441 | 107 | 3.92 | 1.00 |
| Cl | 1 | 2.332 | 18.822 | 42.282 | 79.345 | 101 | 3.72 | 0.95 |
| Cl | 1 | 2.326 | 19.443 | 42.405 | 79.407 | 105 | 3.85 | 0.98 |
| Cl | 1 | 2.332 | 19.385 | 42.506 | 79.462 | 108 | 3.96 | 1.01 |
| Cl | 1 | 2.327 | 19.141 | 42.416 | 79.415 | 105 | 3.86 | 0.99 |
| Cl | 1 | 2.333 | 19.538 | 42.572 | 79.497 | 110 | 4.03 | 1.03 |
| Cl | 1 | 2.348 | 19.066 | 42.246 | 79.324 | 100 | 3.68 | 0.94 |
| Cl | 1 | 2.343 | 19.211 | 42.452 | 79.435 | 106 | 3.90 | 1.00 |
| Cl | 1 | 2.326 | 19.203 | 42.421 | 79.417 | 105 | 3.87 | 0.99 |
| Cl | 1 | 2.387 | 18.241 | 42.019 | 79.207 | 93 | 3.44 | 0.88 |
| Cr | 1 | 1.848 | 24.518 | 44.935 | 80.773 | 270 | 4.49 | 1.17 |
| Cr | 1 | 1.844 | 24.506 | 44.931 | 80.772 | 270 | 4.49 | 1.17 |
| Cr | 1 | 2.332 | 23.800 | 44.345 | 80.426 | 239 | 4.06 | 1.05 |
| Cr | 1 | 2.317 | 24.011 | 44.465 | 80.490 | 245 | 4.15 | 1.07 |
| Cr | 1 | 1.844 | 23.989 | 44.701 | 80.651 | 259 | 4.32 | 1.13 |
| Cr | 1 | 1.849 | 24.408 | 44.884 | 80.746 | 267 | 4.46 | 1.16 |
| Cr | 1 | 1.839 | 24.146 | 44.785 | 80.697 | 263 | 4.38 | 1.15 |
| Cr | 1 | 2.303 | 24.164 | 44.545 | 80.533 | 248 | 4.21 | 1.09 |
| Cr | 1 | 1.849 | 24.517 | 44.917 | 80.763 | 269 | 4.48 | 1.17 |
| Cr | 1 | 1.836 | 24.522 | 44.982 | 80.805 | 272 | 4.53 | 1.19 |
| Cr | 1 | 1.855 | 24.593 | 44.934 | 80.769 | 269 | 4.49 | 1.17 |
| Cr | 1 | 2.326 | 23.827 | 44.374 | 80.442 | 240 | 4.08 | 1.05 |

### Limits

As a test, six supercells were drawn from the harmonic phonons' own distribution of displacements, with zero-point motion. This is the rms force that the harmonic constants miss in them, as a share of the whole, at the first of 100, 300 and 600 K where it passes 40%. A large share need not shift an element's mean frequency much.

| T (K) | All atoms of ordering S20 | O | Na | Cl | Cr |
| --- | --- | --- | --- | --- | --- |
| 300 | 22% | 17% | 40% | 23% | 22% |

| T (K) | All atoms of ordering F3-7 | O | Na | Cl | Cr |
| --- | --- | --- | --- | --- | --- |
| 300 | 23% | 23% | 44% | 22% | 22% |

The motion is harmonic, so the peaks are symmetric. These values have no error bar of their own. The potential has no spins, so magnetic order, its heat capacity and its coupling to the lattice are left out. For Na in ordering S20 40% of the rms force isn't harmonic at 300 K, so that element's motion is rough from there. For Na in ordering F3-7 44% of the rms force isn't harmonic at 300 K, so that element's motion is rough from there. No separate long-range electric term is added to the phonons, so the splitting of longitudinal from transverse optical modes is missing at Γ and rough near it. A shell ends at the widest gap in its distances that begins within 1.35 times the shortest. For loose contacts a small change of structure can move that end far, so their counts and means can't be compared between polymorphs. The Cl–O contacts stop at 3.187 Å, and the next is at 3.881 Å.
